# Simulated properties of Si3Sn2Se9O, polymorph F1-6

The nominal charges in Si3Sn2Se9O are Si +4, Sn +4, Se -2 and O -2. A structure search gave the polymorphs and their orderings their names. “The learned potential” is the interatomic potential of that search. Our DFT code, like VASP, is a plane-wave DFT code. These logs supplement a report on the compound, whose other calculations supply the inputs that aren't derived here.

F1-6, an ordered state, as relaxed in r²SCAN+rVV10 with no U, in fractional coordinates:
P1; a 4.768, b 15.718, c 18.383, α 113.2, β 96.1, γ 98.2
Si 0.035 0.059 0.473
Si 0.068 0.199 0.408
Si 0.606 0.328 0.346
Si 0.511 0.969 0.515
Si 0.619 0.684 0.130
Si 0.695 0.841 0.083
Si 0.151 0.579 0.181
Si 0.364 0.409 0.792
Si 0.400 0.551 0.726
Sn 0.938 0.684 0.657
Sn 0.793 0.121 0.944
Sn 0.824 0.274 0.859
Sn 0.973 0.842 0.577
Sn 0.254 0.982 0.019
Sn 0.644 0.472 0.265
Se 0.423 0.966 0.888
Se 0.780 0.843 0.701
Se 0.989 0.116 0.818
Se 0.380 0.992 0.636
Se 0.490 0.265 0.736
Se 0.077 0.412 0.685
Se 0.323 0.205 0.523
Se 0.562 0.531 0.609
Se 0.900 0.336 0.457
Se 0.128 0.683 0.531
Se 0.466 0.471 0.391
Se 0.610 0.824 0.453
Se 0.013 0.626 0.303
Se 0.782 0.051 0.358
Se 0.930 0.825 0.192
Se 0.274 0.189 0.299
Se 0.568 0.984 0.142
Se 0.799 0.315 0.234
Se 0.118 0.143 0.072
Se 0.255 0.433 0.143
Se 0.630 0.279 0.985
Se 0.821 0.555 0.073
Se 0.196 0.428 0.907
Se 0.360 0.703 0.029
Se 0.686 0.549 0.833
Se 0.880 0.828 0.970
Se 0.271 0.694 0.780
O 0.805 0.046 0.530
O 0.242 0.981 0.459
O 0.423 0.663 0.192
Si has 4 Se/O at 1.63–2.31 Å; Sn has 4 Se at 2.55–2.59 Å.
By those neighbours, the Si polyhedra share corners and edges with one another and form isolated groups and chains; the Sn polyhedra share corners and edges with one another and form isolated groups and chains. All the bonds between cations and anions together form sheets.

A calculation below may use another cell or other axes, or relax the structure again.

## Charges and bonding of Si3Sn2Se9O in polymorph F1-6

It is one ordered structure, in space group P1.

Bader's analysis divides space at the surfaces across which the electron density has no gradient, so that each nucleus has a basin. The basins were found in the density of all electrons, rebuilt from the projector-augmented waves, with the weights of Yu and Trinkle in critic2. The smooth valence density was then added up in them, since a grid can't resolve the cusps at the nuclei.

The cell has 45 atoms, and these vectors in Å, which fix the axes x, y and z and all fractional coordinates: a₁ = (4.7679, -0.0028, 0.0045); a₂ = (-2.2428, 15.5576, -0.0563); a₃ = (-0.5897, -7.8914, 16.6489). The density is that of r²SCAN+rVV10 in VASP at 600 eV, on a 4×2×1 mesh of k-points, and is tabulated on a grid of 72×240×270 points.

```
       N       E                     dE             d eps       ncg     rms          rms(c)
DAV:   1    -0.654012142969E+03   -0.65401E+03   -0.78212E+00  4440   0.149E+01    0.506E+00
DAV:   2    -0.653907512526E+03    0.10463E+00   -0.69036E-01  4504   0.655E+00    0.362E+00
DAV:   3    -0.653939600043E+03   -0.32088E-01   -0.60034E-01  4448   0.334E+00    0.801E-01
DAV:   4    -0.653916513795E+03    0.23086E-01   -0.15197E-01  4320   0.252E+00    0.600E-01
DAV:   5    -0.653915701129E+03    0.81267E-03   -0.40705E-02  4448   0.108E+00    0.227E-01
DAV:   6    -0.653915984296E+03   -0.28317E-03   -0.64989E-03  4416   0.440E-01    0.135E-01
DAV:   7    -0.653915680086E+03    0.30421E-03   -0.13120E-03  3952   0.215E-01    0.886E-02
DAV:   8    -0.653915770456E+03   -0.90370E-04   -0.47309E-04  3368   0.110E-01    0.319E-02
DAV:   9    -0.653915617969E+03    0.15249E-03   -0.81525E-05  2760   0.634E-02    0.192E-02
DAV:  10    -0.653915664710E+03   -0.46741E-04   -0.12751E-05  2016   0.618E-02    0.640E-03
DAV:  11    -0.653915649138E+03    0.15572E-04   -0.93158E-06  2016   0.388E-02    0.330E-03
DAV:  12    -0.653915639616E+03    0.95221E-05   -0.76414E-06  1944   0.428E-02
   1 F= -.65391564E+03 E0= -.65391564E+03  d E =-.116668E-20
```

This is critic2's table, with the atoms in order of atomic number. Volumes are in bohr³, each of 0.14818 Å³. The last column has the valence electrons in each basin, and the columns cp, ncp and mult, which label the sites, aren't used. Nor are Pop and Lap, the sums of the whole density and its Laplacian, which the cusps spoil.

```
* Integrated atomic properties
# Integrable properties 1 to 4
# Id   cp   ncp   Name  Z   mult     Volume            Pop             Lap          electrons
  1    1    1      O    8   --   1.25489978E+02  9.70449238E+00  6.68286699E-01  7.63805489E+00
  2    2    2      O    8   --   1.27977713E+02  9.68059525E+00 -1.61072288E-01  7.64414231E+00
  3    3    3      O    8   --   1.22724731E+02  9.65394738E+00  3.18679895E-01  7.63314293E+00
  4    4    4      Si   14  --   3.54499058E+01  1.09314525E+01  7.11800408E-04  1.22432514E+00
  5    5    5      Si   14  --   6.06892320E+01  1.18889505E+01 -7.48616055E-02  1.91998300E+00
  6    6    6      Si   14  --   6.06897395E+01  1.18834518E+01  3.02169489E-02  1.94022337E+00
  7    7    7      Si   14  --   3.51023711E+01  1.12908919E+01 -2.18314591E-01  1.22942771E+00
  8    8    8      Si   14  --   4.64033547E+01  1.18802385E+01 -2.87334490E-01  1.54925181E+00
  9    9    9      Si   14  --   6.08989886E+01  1.21622922E+01 -5.73085443E-02  1.92293580E+00
  10   10   10     Si   14  --   4.58659946E+01  1.14605822E+01  5.93999864E-02  1.55091777E+00
  11   11   11     Si   14  --   5.95220804E+01  1.20959387E+01  1.20439556E-02  1.90857168E+00
  12   12   12     Si   14  --   5.95692123E+01  1.18739527E+01 -4.08395340E-02  1.90994849E+00
  13   13   13     Se   34  --   2.45990321E+02  3.31629003E+01  4.16079218E+00  6.63111596E+00
  14   14   14     Se   34  --   2.44152034E+02  3.33065816E+01  6.42589249E-01  6.61889322E+00
  15   15   15     Se   34  --   2.45827635E+02  3.33298021E+01 -6.36955962E-01  6.62231789E+00
  16   16   16     Se   34  --   2.49095747E+02  3.33792002E+01  5.56759182E-01  6.88196998E+00
  17   17   17     Se   34  --   2.58984131E+02  3.48901384E+01 -1.13699328E+00  6.84968689E+00
  18   18   18     Se   34  --   2.36135447E+02  3.42369872E+01  2.73148034E-01  7.02806954E+00
  19   19   19     Se   34  --   2.55351927E+02  3.42476852E+01  3.43753626E-02  7.09086367E+00
  20   20   20     Se   34  --   2.41283719E+02  3.33134523E+01  3.90940792E-01  6.84548050E+00
  21   21   21     Se   34  --   2.39380044E+02  3.55040580E+01  7.99371749E-03  7.04434099E+00
  22   22   22     Se   34  --   2.49205288E+02  3.34324327E+01 -1.79086789E-01  6.62200342E+00
  23   23   23     Se   34  --   2.46870016E+02  3.34759897E+01 -2.19712253E-01  6.82966689E+00
  24   24   24     Se   34  --   2.78393734E+02  3.40385080E+01  1.20488218E-01  6.89024651E+00
  25   25   25     Se   34  --   2.64265659E+02  3.39057618E+01 -6.15051167E-02  6.85258317E+00
  26   26   26     Se   34  --   2.65324370E+02  3.37606166E+01 -1.14054289E-01  7.08922460E+00
  27   27   27     Se   34  --   2.89159324E+02  3.63169468E+01 -1.91367312E-01  7.04637290E+00
  28   28   28     Se   34  --   2.38699865E+02  3.36636379E+01  1.34198042E+00  7.03927794E+00
  29   29   29     Se   34  --   2.52543903E+02  3.37723562E+01  9.74992911E-01  6.84239108E+00
  30   30   30     Se   34  --   2.33871509E+02  3.34558639E+01  3.75730676E-01  6.82373083E+00
  31   31   31     Se   34  --   2.43290987E+02  3.33282850E+01 -3.47832904E+00  6.62567842E+00
  32   32   32     Se   34  --   2.26890516E+02  3.38674856E+01 -4.55688879E-01  6.86538695E+00
  33   33   33     Se   34  --   2.34916325E+02  3.32030988E+01  1.60197723E-01  6.62266706E+00
  34   34   34     Se   34  --   2.25222557E+02  3.39999294E+01  9.22876345E-01  7.10409562E+00
  35   35   35     Se   34  --   2.30465723E+02  3.88956101E+01  1.90458267E-02  6.85208469E+00
  36   36   36     Se   34  --   2.32379616E+02  3.40931548E+01 -2.91903252E-01  7.05236440E+00
  37   37   37     Se   34  --   2.35565238E+02  3.39121501E+01 -2.20278939E-01  7.02411438E+00
  38   38   38     Se   34  --   2.39238902E+02  3.38869395E+01  1.92271442E+00  6.83493691E+00
  39   39   39     Se   34  --   2.47395558E+02  3.39965053E+01 -5.24649796E+00  6.85333923E+00
  40   40   40     Sn   50  --   1.39237378E+02  4.70905196E+01 -5.10723490E-02  1.27458981E+01
  41   41   41     Sn   50  --   1.37679814E+02  4.73207711E+01 -2.55508410E-01  1.27398242E+01
  42   42   42     Sn   50  --   1.38397623E+02  4.69579067E+01 -3.41374556E-01  1.27425267E+01
  43   43   43     Sn   50  --   1.37029922E+02  4.68853007E+01 -1.01501311E-01  1.27339470E+01
  44   44   44     Sn   50  --   1.38941596E+02  6.82883127E+01  1.13936015E+00  1.27541703E+01
  45   45   45     Sn   50  --   1.38121550E+02  4.69810978E+01 -3.11763737E-01  1.27298055E+01
------------------------------------------------------------------------------------------------
  Sum                            8.31969128E+03  1.35840677E+03  2.44637643E-12  3.00000000E+02
```

critic2 took 17.0 s, reading the grids included, with 16 threads (AMD EPYC).

The basins hold 300.000 of the cell's 300 valence electrons, and fill 1232.85 of its 1232.85 Å³. An atom's charge is the valence count that the calculation gives it, less the electrons N in its basin. Its radius is that of a sphere of the basin's volume.

| Site | Atoms | Fractional position | Valence | N | Charge (e) | Volume (Å³) | Radius (Å) |
| --- | --- | --- | --- | --- | --- | --- | --- |
| Si1 | 1 | 0.438 0.414 0.473 | 4 | 1.224 | +2.776 | 5.25 | 1.08 |
| Si2 | 1 | 0.340 0.209 0.408 | 4 | 1.920 | +2.080 | 8.99 | 1.29 |
| Si3 | 1 | 0.739 0.018 0.346 | 4 | 1.940 | +2.060 | 8.99 | 1.29 |
| Si4 | 1 | 0.005 0.546 0.515 | 4 | 1.229 | +2.771 | 5.20 | 1.07 |
| Si5 | 1 | 0.512 0.447 0.130 | 4 | 1.549 | +2.451 | 6.88 | 1.18 |
| Si6 | 1 | 0.388 0.242 0.083 | 4 | 1.923 | +2.077 | 9.02 | 1.29 |
| Si7 | 1 | 0.029 0.602 0.181 | 4 | 1.551 | +2.449 | 6.80 | 1.18 |
| Si8 | 1 | 0.428 0.383 0.792 | 4 | 1.909 | +2.091 | 8.82 | 1.28 |
| Si9 | 1 | 0.326 0.175 0.726 | 4 | 1.910 | +2.090 | 8.83 | 1.28 |
| Sn1 | 1 | 0.719 0.972 0.657 | 14 | 12.746 | +1.254 | 20.63 | 1.70 |
| Sn2 | 1 | 0.151 0.823 0.944 | 14 | 12.740 | +1.260 | 20.40 | 1.70 |
| Sn3 | 1 | 0.035 0.585 0.859 | 14 | 12.742 | +1.258 | 20.51 | 1.70 |
| Sn4 | 1 | 0.604 0.734 0.577 | 14 | 12.734 | +1.266 | 20.31 | 1.69 |
| Sn5 | 1 | 0.765 0.038 0.019 | 14 | 12.754 | +1.246 | 20.59 | 1.70 |
| Sn6 | 1 | 0.621 0.793 0.265 | 14 | 12.730 | +1.270 | 20.47 | 1.70 |
| Se1 | 1 | 0.465 0.922 0.888 | 6 | 6.631 | -0.631 | 36.45 | 2.06 |
| Se2 | 1 | 0.921 0.858 0.702 | 6 | 6.619 | -0.619 | 36.18 | 2.05 |
| Se3 | 1 | 0.829 0.702 0.818 | 6 | 6.622 | -0.622 | 36.43 | 2.06 |
| Se4 | 1 | 0.256 0.644 0.636 | 6 | 6.882 | -0.882 | 36.91 | 2.07 |
| Se5 | 1 | 0.246 0.471 0.736 | 6 | 6.850 | -0.850 | 38.38 | 2.09 |
| Se6 | 1 | 0.608 0.273 0.685 | 6 | 7.028 | -1.028 | 34.99 | 2.03 |
| Se7 | 1 | 0.200 0.318 0.523 | 6 | 7.091 | -1.091 | 37.84 | 2.08 |
| Se8 | 1 | 0.047 0.078 0.609 | 6 | 6.846 | -0.846 | 35.75 | 2.04 |
| Se9 | 1 | 0.557 0.120 0.457 | 6 | 7.044 | -1.044 | 35.47 | 2.04 |
| Se10 | 1 | 0.404 0.848 0.531 | 6 | 6.622 | -0.622 | 36.93 | 2.07 |
| Se11 | 1 | 0.925 0.921 0.391 | 6 | 6.830 | -0.830 | 36.58 | 2.06 |
| Se12 | 1 | 0.843 0.629 0.453 | 6 | 6.890 | -0.890 | 41.25 | 2.14 |
| Se13 | 1 | 0.290 0.677 0.303 | 6 | 6.853 | -0.853 | 39.16 | 2.11 |
| Se14 | 1 | 0.576 0.307 0.358 | 6 | 7.089 | -1.089 | 39.32 | 2.11 |
| Se15 | 1 | 0.261 0.366 0.192 | 6 | 7.046 | -1.046 | 42.85 | 2.17 |
| Se16 | 1 | 0.024 0.110 0.299 | 6 | 7.039 | -1.039 | 35.37 | 2.04 |
| Se17 | 1 | 0.574 0.158 0.142 | 6 | 6.842 | -0.842 | 37.42 | 2.07 |
| Se18 | 1 | 0.435 0.919 0.234 | 6 | 6.824 | -0.824 | 34.66 | 2.02 |
| Se19 | 1 | 0.954 0.929 0.072 | 6 | 6.626 | -0.626 | 36.05 | 2.05 |
| Se20 | 1 | 0.888 0.710 0.143 | 6 | 6.865 | -0.865 | 33.62 | 2.00 |
| Se21 | 1 | 0.354 0.705 0.985 | 6 | 6.623 | -0.623 | 34.81 | 2.03 |
| Se22 | 1 | 0.251 0.517 0.073 | 6 | 7.104 | -1.104 | 33.37 | 2.00 |
| Se23 | 1 | 0.711 0.479 0.907 | 6 | 6.852 | -0.852 | 34.15 | 2.01 |
| Se24 | 1 | 0.668 0.326 0.029 | 6 | 7.052 | -1.052 | 34.44 | 2.02 |
| Se25 | 1 | 0.147 0.284 0.833 | 6 | 7.024 | -1.024 | 34.91 | 2.03 |
| Se26 | 1 | 0.090 0.142 0.970 | 6 | 6.835 | -0.835 | 35.45 | 2.04 |
| Se27 | 1 | 0.509 0.086 0.780 | 6 | 6.853 | -0.853 | 36.66 | 2.06 |
| O1 | 1 | 0.725 0.484 0.530 | 6 | 7.638 | -1.638 | 18.60 | 1.64 |
| O2 | 1 | 0.218 0.478 0.459 | 6 | 7.644 | -1.644 | 18.96 | 1.65 |
| O3 | 1 | 0.770 0.529 0.192 | 6 | 7.633 | -1.633 | 18.19 | 1.63 |

For an error bar the charges were found again in r²SCAN with lighter settings: 500 eV, a 3×1×1 mesh, a grid of 60×192×240 points and no rVV10.

```
* Integrated atomic properties
# Integrable properties 1 to 4
# Id   cp   ncp   Name  Z   mult     Volume            Pop             Lap          electrons
  1    1    1      O    8   --   1.25194881E+02  9.60486144E+00  2.22159608E-01  7.63265298E+00
  2    2    2      O    8   --   1.27543165E+02  9.70817780E+00 -2.65595614E-01  7.63935839E+00
  3    3    3      O    8   --   1.22425706E+02  9.62408007E+00  2.97797297E-01  7.62690530E+00
  4    4    4      Si   14  --   3.54787100E+01  1.08719022E+01  6.06191110E-02  1.23375073E+00
  5    5    5      Si   14  --   6.08298304E+01  1.18119492E+01 -2.96083307E-02  1.93001507E+00
  6    6    6      Si   14  --   6.08422736E+01  1.15710080E+01  6.47114731E-02  1.95073379E+00
  7    7    7      Si   14  --   3.53793928E+01  1.11161268E+01 -3.11059951E-02  1.24188413E+00
  8    8    8      Si   14  --   4.64128827E+01  1.12435998E+01 -2.68358432E-02  1.55832493E+00
  9    9    9      Si   14  --   6.10748048E+01  1.16118851E+01  5.31019804E-02  1.93316825E+00
  10   10   10     Si   14  --   4.62791279E+01  1.12227629E+01  6.73938638E-03  1.56470651E+00
  11   11   11     Si   14  --   5.96696665E+01  1.15587597E+01  9.63896793E-02  1.91944251E+00
  12   12   12     Si   14  --   5.97287895E+01  1.14570642E+01  5.36555560E-02  1.92073604E+00
  13   13   13     Se   34  --   2.46019330E+02  4.89437901E+01 -1.50634118E+00  6.62772343E+00
  14   14   14     Se   34  --   2.44363968E+02  3.30744893E+01  5.22699139E-01  6.61822855E+00
  15   15   15     Se   34  --   2.46089036E+02  3.31054615E+01 -1.30806916E+00  6.62223026E+00
  16   16   16     Se   34  --   2.49310886E+02  3.32991580E+01 -1.98439093E+00  6.87720903E+00
  17   17   17     Se   34  --   2.58841539E+02  3.35101845E+01  5.12547265E-01  6.84511730E+00
  18   18   18     Se   34  --   2.36098435E+02  3.34089020E+01 -1.58538760E+00  7.02349201E+00
  19   19   19     Se   34  --   2.55553216E+02  3.41356125E+01 -2.20866385E-02  7.08630305E+00
  20   20   20     Se   34  --   2.41326548E+02  3.84175030E+01  2.91520867E+00  6.84118543E+00
  21   21   21     Se   34  --   2.39296100E+02  3.34606566E+01 -3.67850326E-01  7.03971870E+00
  22   22   22     Se   34  --   2.49375896E+02  3.32617260E+01  1.00227571E+00  6.62097012E+00
  23   23   23     Se   34  --   2.47087369E+02  3.34134360E+01 -4.82856550E-01  6.82681494E+00
  24   24   24     Se   34  --   2.78386474E+02  3.35891827E+01  5.27660059E-01  6.88579849E+00
  25   25   25     Se   34  --   2.64600143E+02  3.36406013E+01 -4.13203956E-01  6.84931173E+00
  26   26   26     Se   34  --   2.65612883E+02  3.41412390E+01 -1.69832724E-01  7.08500462E+00
  27   27   27     Se   34  --   2.89360996E+02  3.36882864E+01  1.14392595E-01  7.04302666E+00
  28   28   28     Se   34  --   2.38537753E+02  3.34645310E+01 -7.34689388E-02  7.03355966E+00
  29   29   29     Se   34  --   2.52584299E+02  3.33127890E+01 -1.81638379E-01  6.83821272E+00
  30   30   30     Se   34  --   2.33881342E+02  3.35430312E+01  1.86367914E+00  6.82110682E+00
  31   31   31     Se   34  --   2.43436350E+02  3.35538337E+01  2.37254096E-02  6.62296338E+00
  32   32   32     Se   34  --   2.26728098E+02  3.36356375E+01 -4.18599263E-01  6.85955199E+00
  33   33   33     Se   34  --   2.35157837E+02  3.32856461E+01  6.67257844E-01  6.62223745E+00
  34   34   34     Se   34  --   2.25125881E+02  3.44072829E+01  5.39604656E-01  7.09866376E+00
  35   35   35     Se   34  --   2.30501215E+02  3.39514885E+01 -7.49325468E-01  6.84741103E+00
  36   36   36     Se   34  --   2.32207729E+02  3.42027415E+01 -1.55640625E+00  7.04736712E+00
  37   37   37     Se   34  --   2.35545061E+02  3.38441795E+01  7.98179254E-02  7.01993217E+00
  38   38   38     Se   34  --   2.39118110E+02  3.33230210E+01 -1.35195514E-01  6.82995819E+00
  39   39   39     Se   34  --   2.47397048E+02  3.32298000E+01  2.77551263E+00  6.84862626E+00
  40   40   40     Sn   50  --   1.38800162E+02  4.76192411E+01  7.77021582E-02  1.27492080E+01
  41   41   41     Sn   50  --   1.37469489E+02  4.77310758E+01 -3.88133281E-01  1.27441818E+01
  42   42   42     Sn   50  --   1.37952125E+02  4.93997986E+01  6.02180221E-01  1.27456048E+01
  43   43   43     Sn   50  --   1.36693234E+02  4.72877214E+01 -3.42658296E-01  1.27368730E+01
  44   44   44     Sn   50  --   1.38709478E+02  4.73050160E+01 -1.24056071E-01  1.27589288E+01
  45   45   45     Sn   50  --   1.37664017E+02  4.66339769E+01 -9.16791208E-01  1.27317968E+01
------------------------------------------------------------------------------------------------
  Sum                            8.31969128E+03  1.34422322E+03  9.59343716E-12  2.99999997E+02
```

critic2 took 8.4 s, reading the grids included, with 16 threads (AMD EPYC).

Then they were found with those settings in the hybrid HSE06.

```
       N       E                     dE             d eps       ncg     rms          rms(c)
DAV:   1    -0.253971992936E+03   -0.25397E+03   -0.70384E+00  1200   0.127E+01    0.194E+00
DAV:   2    -0.254073739306E+03   -0.10175E+00   -0.80128E-01  1360   0.364E+00    0.206E+00
DAV:   3    -0.254066660175E+03    0.70791E-02   -0.43273E-02  1240   0.114E+00    0.173E+00
DAV:   4    -0.254062558152E+03    0.41020E-02   -0.16159E-02  1112   0.503E-01    0.135E+00
DAV:   5    -0.254062268430E+03    0.28972E-03   -0.90648E-03   888   0.417E-01    0.104E+00
DAV:   6    -0.254062408399E+03   -0.13997E-03   -0.17469E-03   560   0.366E-01    0.793E-01
DAV:   7    -0.254062757687E+03   -0.34929E-03   -0.40730E-03   592   0.452E-01    0.597E-01
DAV:   8    -0.254062921461E+03   -0.16377E-03   -0.82999E-04   472   0.349E-01    0.449E-01
DAV:   9    -0.254063029828E+03   -0.10837E-03   -0.73907E-04   448   0.421E-01    0.338E-01
DAV:  10    -0.254063132747E+03   -0.10292E-03   -0.75513E-04   448   0.336E-01    0.254E-01
DAV:  11    -0.254063224002E+03   -0.91255E-04   -0.64683E-04   448   0.401E-01    0.191E-01
DAV:  12    -0.254063306070E+03   -0.82068E-04   -0.60796E-04   448   0.310E-01    0.144E-01
DAV:  13    -0.254063372883E+03   -0.66813E-04   -0.49031E-04   424   0.349E-01    0.108E-01
DAV:  14    -0.254063428485E+03   -0.55602E-04   -0.42279E-04   424   0.273E-01
   1 F= -.25406343E+03 E0= -.25406343E+03  d E =-.293919E-26
```

```
* Integrated atomic properties
# Integrable properties 1 to 4
# Id   cp   ncp   Name  Z   mult     Volume            Pop             Lap          electrons
  1    1    1      O    8   --   1.25168081E+02  9.60394308E+00  2.74045722E-01  7.63168155E+00
  2    2    2      O    8   --   1.27404328E+02  9.70702684E+00 -2.57897031E-01  7.63826081E+00
  3    3    3      O    8   --   1.22337206E+02  9.62619610E+00  2.92601049E-01  7.62942393E+00
  4    4    4      Si   14  --   3.58002129E+01  1.08909184E+01  5.58962533E-02  1.25257664E+00
  5    5    5      Si   14  --   6.07921575E+01  1.18235721E+01 -2.15861401E-02  1.94178663E+00
  6    6    6      Si   14  --   6.08000375E+01  1.15814442E+01  6.33823214E-02  1.96142023E+00
  7    7    7      Si   14  --   3.56435671E+01  1.11324692E+01 -3.41414081E-02  1.25810605E+00
  8    8    8      Si   14  --   4.66013212E+01  1.12588532E+01 -1.58666388E-02  1.57358517E+00
  9    9    9      Si   14  --   6.10263131E+01  1.16237117E+01  4.87193178E-02  1.94521667E+00
  10   10   10     Si   14  --   4.64397709E+01  1.12365440E+01  6.78787041E-03  1.57852668E+00
  11   11   11     Si   14  --   5.96573073E+01  1.15708927E+01  9.13836905E-02  1.93177463E+00
  12   12   12     Si   14  --   5.97115873E+01  1.14690515E+01  5.80811652E-02  1.93293226E+00
  13   13   13     Se   34  --   2.46451421E+02  4.89507851E+01 -2.00382065E+00  6.63478891E+00
  14   14   14     Se   34  --   2.44682052E+02  3.30788713E+01  5.38739686E-01  6.62244481E+00
  15   15   15     Se   34  --   2.46425439E+02  3.31102037E+01 -1.04597467E+00  6.62696980E+00
  16   16   16     Se   34  --   2.49405484E+02  3.32968931E+01 -1.98300989E+00  6.87462654E+00
  17   17   17     Se   34  --   2.59297424E+02  3.35129402E+01  5.27430725E-01  6.84787591E+00
  18   18   18     Se   34  --   2.36021727E+02  3.34018624E+01 -1.61682554E+00  7.01635203E+00
  19   19   19     Se   34  --   2.55256340E+02  3.41223829E+01 -1.82151959E-01  7.07252203E+00
  20   20   20     Se   34  --   2.41637023E+02  3.84204651E+01  3.05889058E+00  6.84401132E+00
  21   21   21     Se   34  --   2.39450406E+02  3.34587087E+01 -3.24904719E-01  7.03737073E+00
  22   22   22     Se   34  --   2.49672778E+02  3.32653582E+01  9.79331003E-01  6.62448702E+00
  23   23   23     Se   34  --   2.47209712E+02  3.34111021E+01 -5.07561006E-01  6.82433594E+00
  24   24   24     Se   34  --   2.78625998E+02  3.35864445E+01  5.40602988E-01  6.88293529E+00
  25   25   25     Se   34  --   2.64713750E+02  3.36383608E+01 -3.99684167E-01  6.84699679E+00
  26   26   26     Se   34  --   2.65352043E+02  3.41286812E+01 -1.80065293E-01  7.07200297E+00
  27   27   27     Se   34  --   2.89449821E+02  3.36775417E+01  9.10594261E-02  7.03242048E+00
  28   28   28     Se   34  --   2.38751731E+02  3.34636300E+01 -6.79868623E-02  7.03227610E+00
  29   29   29     Se   34  --   2.52798883E+02  3.33133211E+01 -1.65604546E-01  6.83876227E+00
  30   30   30     Se   34  --   2.33987188E+02  3.35412215E+01  1.74088481E+00  6.81909287E+00
  31   31   31     Se   34  --   2.43837168E+02  3.35605926E+01  8.31852988E-02  6.62968320E+00
  32   32   32     Se   34  --   2.26922452E+02  3.36360228E+01 -3.92809162E-01  6.85952027E+00
  33   33   33     Se   34  --   2.35491310E+02  3.32905029E+01  4.58272004E-01  6.62700376E+00
  34   34   34     Se   34  --   2.25118501E+02  3.44007960E+01  5.57265069E-01  7.09167320E+00
  35   35   35     Se   34  --   2.30819671E+02  3.39544731E+01 -6.59938640E-01  6.85016021E+00
  36   36   36     Se   34  --   2.32096416E+02  3.41939946E+01 -1.48559607E+00  7.03830527E+00
  37   37   37     Se   34  --   2.35493882E+02  3.38373271E+01  7.43402071E-02  7.01297051E+00
  38   38   38     Se   34  --   2.39416953E+02  3.33252748E+01 -9.82246919E-02  6.83208123E+00
  39   39   39     Se   34  --   2.47692599E+02  3.32325225E+01  3.18672014E+00  6.85117371E+00
  40   40   40     Sn   50  --   1.37915068E+02  4.76037762E+01 -5.81843292E-03  1.27344209E+01
  41   41   41     Sn   50  --   1.36615058E+02  4.77165893E+01 -2.41515417E-01  1.27305441E+01
  42   42   42     Sn   50  --   1.37076126E+02  4.93848202E+01  4.18416285E-01  1.27311152E+01
  43   43   43     Sn   50  --   1.35897313E+02  4.72731879E+01 -3.60909591E-01  1.27230206E+01
  44   44   44     Sn   50  --   1.37907671E+02  4.72903574E+01 -1.83242202E-01  1.27450344E+01
  45   45   45     Sn   50  --   1.36819977E+02  4.66192492E+01 -9.10900871E-01  1.27177271E+01
------------------------------------------------------------------------------------------------
  Sum                            8.31969128E+03  1.34422288E+03 -3.15936166E-12  2.99999997E+02
```

The error bar is the root of the sum of the squares of the two changes in each element's mean. It covers the settings and the choice between these two functionals, and not the choice of how to divide space.

| Element | First run (e) | Lighter settings (e) | HSE06 (e) | ± |
| --- | --- | --- | --- | --- |
| Si | +2.316 | +2.305 | +2.292 | 0.017 |
| Sn | +1.259 | +1.256 | +1.270 | 0.015 |
| Se | -0.870 | -0.866 | -0.865 | 0.004 |
| O | -1.638 | -1.633 | -1.633 | 0.005 |

Hirshfeld's rule divides space otherwise. It shares the density at each point among the atoms in proportion to their free, neutral densities, and usually gives smaller charges. Here it was applied to the smooth valence density of the first run.

```
* Integrated atomic properties
# Integrable properties 1 to 4
# Id   cp   ncp   Name  Z   mult     Volume            Pop             Lap          electrons
  1    1    1      O    8   --   6.95701067E+01  8.34860960E+00 -2.93526391E+00  6.26342348E+00
  2    2    2      O    8   --   7.00389122E+01  8.31856424E+00 -2.93388740E+00  6.26300875E+00
  3    3    3      O    8   --   6.89160130E+01  8.30093894E+00 -2.92784047E+00  6.26113170E+00
  4    4    4      Si   14  --   1.47495009E+02  1.33685586E+01  3.80582807E+00  3.65930699E+00
  5    5    5      Si   14  --   1.40873000E+02  1.38012250E+01  1.81213926E+00  3.79602644E+00
  6    6    6      Si   14  --   1.39164390E+02  1.37937320E+01  1.82489165E+00  3.81511890E+00
  7    7    7      Si   14  --   1.43541137E+02  1.37436526E+01  3.81438657E+00  3.68106759E+00
  8    8    8      Si   14  --   1.41055638E+02  1.40806026E+01  2.82379731E+00  3.72988184E+00
  9    9    9      Si   14  --   1.41558268E+02  1.40840300E+01  1.81096387E+00  3.80883287E+00
  10   10   10     Si   14  --   1.35589923E+02  1.36794711E+01  2.79753295E+00  3.75018488E+00
  11   11   11     Si   14  --   1.38633720E+02  1.40394751E+01  1.82833844E+00  3.81555033E+00
  12   12   12     Si   14  --   1.38508395E+02  1.38176956E+01  1.80970297E+00  3.81717699E+00
  13   13   13     Se   34  --   2.11747585E+02  3.26717534E+01 -5.22543678E-01  6.15736124E+00
  14   14   14     Se   34  --   2.11262297E+02  3.28308095E+01 -5.05395991E-01  6.16019273E+00
  15   15   15     Se   34  --   2.12381325E+02  3.28488091E+01 -5.16116452E-01  6.15836998E+00
  16   16   16     Se   34  --   2.08972369E+02  3.25986322E+01 -7.22409854E-01  6.12016791E+00
  17   17   17     Se   34  --   2.14933880E+02  3.41502767E+01 -7.51160999E-01  6.12761932E+00
  18   18   18     Se   34  --   2.00578940E+02  3.32801791E+01 -8.76865968E-01  6.08965298E+00
  19   19   19     Se   34  --   2.10973711E+02  3.32311991E+01 -8.81068099E-01  6.09365168E+00
  20   20   20     Se   34  --   2.02599186E+02  3.25799945E+01 -7.39391211E-01  6.12999164E+00
  21   21   21     Se   34  --   1.98214706E+02  3.45467605E+01 -9.27907935E-01  6.10527460E+00
  22   22   22     Se   34  --   2.15313195E+02  3.29548673E+01 -5.08053745E-01  6.16150680E+00
  23   23   23     Se   34  --   2.10127787E+02  3.27568879E+01 -6.95909625E-01  6.12803243E+00
  24   24   24     Se   34  --   2.31314735E+02  3.32512900E+01 -7.30555193E-01  6.12148520E+00
  25   25   25     Se   34  --   2.20790829E+02  3.31497564E+01 -7.18327597E-01  6.11472225E+00
  26   26   26     Se   34  --   2.20606831E+02  3.27454704E+01 -8.80619600E-01  6.09327337E+00
  27   27   27     Se   34  --   2.41288836E+02  3.53338896E+01 -8.96555999E-01  6.08171647E+00
  28   28   28     Se   34  --   1.98774732E+02  3.27124856E+01 -9.24579910E-01  6.10650235E+00
  29   29   29     Se   34  --   2.12003932E+02  3.30403373E+01 -7.16350871E-01  6.12819828E+00
  30   30   30     Se   34  --   1.99971704E+02  3.27448501E+01 -6.84300897E-01  6.13055857E+00
  31   31   31     Se   34  --   2.09234705E+02  3.28392882E+01 -5.11070411E-01  6.15402700E+00
  32   32   32     Se   34  --   1.92374128E+02  3.31088094E+01 -7.28046625E-01  6.12539092E+00
  33   33   33     Se   34  --   2.03353267E+02  3.27213503E+01 -5.14482350E-01  6.15797098E+00
  34   34   34     Se   34  --   1.85198419E+02  3.29917816E+01 -9.22740276E-01  6.11545198E+00
  35   35   35     Se   34  --   1.93391779E+02  3.81553875E+01 -7.73773892E-01  6.13004925E+00
  36   36   36     Se   34  --   1.95848098E+02  3.31183014E+01 -8.67039887E-01  6.09643661E+00
  37   37   37     Se   34  --   1.99496332E+02  3.29598738E+01 -8.72724102E-01  6.09009077E+00
  38   38   38     Se   34  --   2.02840800E+02  3.31634658E+01 -7.20458864E-01  6.12950207E+00
  39   39   39     Se   34  --   2.07537676E+02  3.32559697E+01 -7.43765906E-01  6.13060534E+00
  40   40   40     Sn   50  --   2.07943268E+02  4.80519652E+01  1.05840358E+00  1.36726658E+01
  41   41   41     Sn   50  --   2.04869767E+02  4.82962579E+01  1.06674777E+00  1.36809151E+01
  42   42   42     Sn   50  --   2.06117288E+02  4.79222843E+01  1.07393820E+00  1.36719404E+01
  43   43   43     Sn   50  --   2.03461354E+02  4.78380773E+01  1.09093962E+00  1.36529024E+01
  44   44   44     Sn   50  --   2.06298790E+02  6.92433796E+01  9.86359325E-01  1.36742133E+01
  45   45   45     Sn   50  --   2.04924512E+02  4.79357758E+01  1.04523814E+00  1.36488498E+01
------------------------------------------------------------------------------------------------
  Sum                            8.31969128E+03  1.35840677E+03  3.55042662E-10  3.00000000E+02
```

critic2 took 21.6 s, reading the grids included, with 16 threads (AMD EPYC).

| Element | Valence | Mean N | Hirshfeld charge (e) | Bader charge (e) |
| --- | --- | --- | --- | --- |
| Si | 4 | 3.764 | +0.236 | +2.316 |
| Sn | 14 | 13.667 | +0.333 | +1.259 |
| Se | 6 | 6.124 | -0.124 | -0.870 |
| O | 6 | 6.262 | -0.262 | -1.638 |

The nominal charges are oxidation states that were assumed with the composition, and not calculated, so they need not be this structure's. Against them the mean Bader charges are Si +2.32 for +4 (58%), Sn +1.26 for +4 (31%), Se -0.87 for -2 (43%) and O -1.64 for -2 (82%).

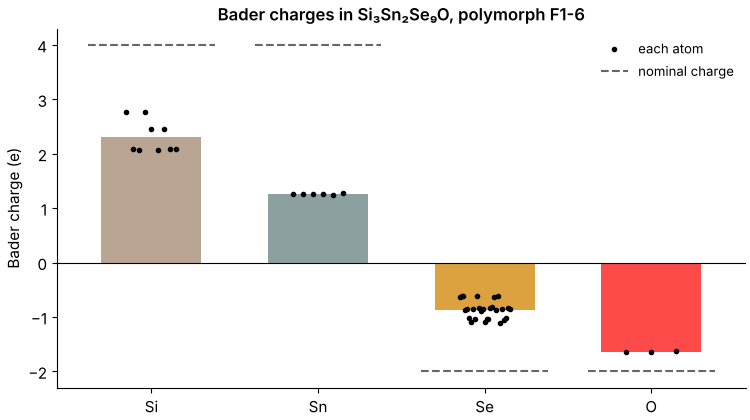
The Bader charge of each atom (dots) and each element's mean (bars), with the assumed nominal charges (dashed).

Neighbours are pairs with no third atom in the sphere that they span, and within 1.2 times either atom's nearest distance, with each distance scaled by the two covalent radii. A contact with under a fifth of the density of the densest one between the same elements is left out, as is one whose line dips twice. Along each pair's straight line the density of all electrons was interpolated, and its least value found. That lies close to the bond critical point of an unbent bond. It is low where closed shells touch, and higher where electrons are shared. Its place divides the distance into two radii.

| Pair | Distance (Å) | In the cell | Least density (e/Å³) | First radius (Å) | Second radius (Å) |
| --- | --- | --- | --- | --- | --- |
| Si4–O2 | 1.635 | 1 | 1.027 | 0.69 | 0.95 |
| Si4–O1 | 1.636 | 1 | 1.024 | 0.67 | 0.97 |
| Si7–O3 | 1.641 | 1 | 1.006 | 0.67 | 0.97 |
| Si1–O2 | 1.643 | 1 | 1.005 | 0.67 | 0.97 |
| Si5–O3 | 1.643 | 1 | 1.002 | 0.67 | 0.97 |
| Si1–O1 | 1.644 | 1 | 1.004 | 0.67 | 0.97 |
| Si1–Se7 | 2.267 | 1 | 0.663 | 0.82 | 1.45 |
| Si1–Se14 | 2.268 | 1 | 0.662 | 0.82 | 1.45 |
| Si4–Se4 | 2.268 | 1 | 0.660 | 0.82 | 1.45 |
| Si7–Se20 | 2.268 | 1 | 0.651 | 0.82 | 1.45 |
| Si4–Se12 | 2.270 | 1 | 0.658 | 0.82 | 1.45 |
| Si5–Se15 | 2.270 | 1 | 0.654 | 0.82 | 1.45 |
| Si5–Se24 | 2.271 | 1 | 0.655 | 0.82 | 1.45 |
| Si7–Se22 | 2.272 | 1 | 0.645 | 0.82 | 1.45 |
| Si8–Se23 | 2.275 | 1 | 0.633 | 0.82 | 1.46 |
| Si7–Se13 | 2.277 | 1 | 0.643 | 0.82 | 1.46 |
| Si9–Se8 | 2.279 | 1 | 0.631 | 0.82 | 1.46 |
| Si6–Se26 | 2.280 | 1 | 0.625 | 0.82 | 1.46 |
| Si6–Se17 | 2.280 | 1 | 0.631 | 0.82 | 1.46 |
| Si9–Se27 | 2.280 | 1 | 0.630 | 0.82 | 1.46 |
| Si8–Se6 | 2.281 | 1 | 0.633 | 0.82 | 1.46 |
| Si2–Se16 | 2.284 | 1 | 0.630 | 0.82 | 1.46 |
| Si8–Se5 | 2.284 | 1 | 0.626 | 0.82 | 1.46 |
| Si6–Se24 | 2.285 | 1 | 0.634 | 0.82 | 1.46 |
| Si9–Se25 | 2.285 | 1 | 0.630 | 0.82 | 1.46 |
| Si9–Se6 | 2.286 | 1 | 0.628 | 0.82 | 1.46 |
| Si2–Se7 | 2.287 | 1 | 0.626 | 0.82 | 1.46 |
| Si2–Se9 | 2.287 | 1 | 0.627 | 0.82 | 1.46 |
| Si3–Se18 | 2.287 | 1 | 0.637 | 0.85 | 1.44 |
| Si8–Se25 | 2.288 | 1 | 0.627 | 0.82 | 1.46 |
| Si2–Se14 | 2.289 | 1 | 0.623 | 0.82 | 1.46 |
| Si5–Se22 | 2.289 | 1 | 0.628 | 0.82 | 1.46 |
| Si3–Se16 | 2.291 | 1 | 0.623 | 0.82 | 1.47 |
| Si3–Se9 | 2.291 | 1 | 0.625 | 0.82 | 1.47 |
| Si3–Se11 | 2.294 | 1 | 0.627 | 0.85 | 1.45 |
| Si6–Se15 | 2.305 | 1 | 0.610 | 0.85 | 1.45 |
| Sn6–Se18 | 2.546 | 1 | 0.509 | 1.22 | 1.32 |
| Sn5–Se19 | 2.549 | 1 | 0.504 | 1.22 | 1.33 |
| Sn2–Se1 | 2.551 | 1 | 0.500 | 1.22 | 1.33 |
| Sn5–Se1 | 2.551 | 1 | 0.502 | 1.22 | 1.33 |
| Sn2–Se19 | 2.553 | 1 | 0.499 | 1.23 | 1.33 |
| Sn6–Se11 | 2.553 | 1 | 0.501 | 1.23 | 1.33 |
| Sn3–Se3 | 2.554 | 1 | 0.503 | 1.23 | 1.33 |
| Sn5–Se26 | 2.555 | 1 | 0.501 | 1.23 | 1.33 |
| Sn1–Se2 | 2.556 | 1 | 0.503 | 1.23 | 1.33 |
| Sn3–Se21 | 2.556 | 1 | 0.501 | 1.23 | 1.33 |
| Sn3–Se23 | 2.556 | 1 | 0.498 | 1.23 | 1.33 |
| Sn4–Se10 | 2.557 | 1 | 0.503 | 1.23 | 1.33 |
| Sn1–Se10 | 2.558 | 1 | 0.501 | 1.23 | 1.33 |
| Sn4–Se2 | 2.559 | 1 | 0.501 | 1.23 | 1.33 |
| Sn5–Se17 | 2.559 | 1 | 0.497 | 1.23 | 1.33 |
| Sn1–Se8 | 2.560 | 1 | 0.496 | 1.23 | 1.33 |
| Sn3–Se5 | 2.561 | 1 | 0.495 | 1.23 | 1.33 |
| Sn2–Se21 | 2.562 | 1 | 0.498 | 1.23 | 1.33 |
| Sn6–Se20 | 2.562 | 1 | 0.492 | 1.23 | 1.33 |
| Sn2–Se3 | 2.564 | 1 | 0.496 | 1.23 | 1.33 |
| Sn1–Se27 | 2.566 | 1 | 0.491 | 1.23 | 1.33 |
| Sn6–Se13 | 2.578 | 1 | 0.480 | 1.24 | 1.34 |
| Sn4–Se4 | 2.587 | 1 | 0.472 | 1.24 | 1.35 |
| Sn4–Se12 | 2.594 | 1 | 0.468 | 1.25 | 1.35 |

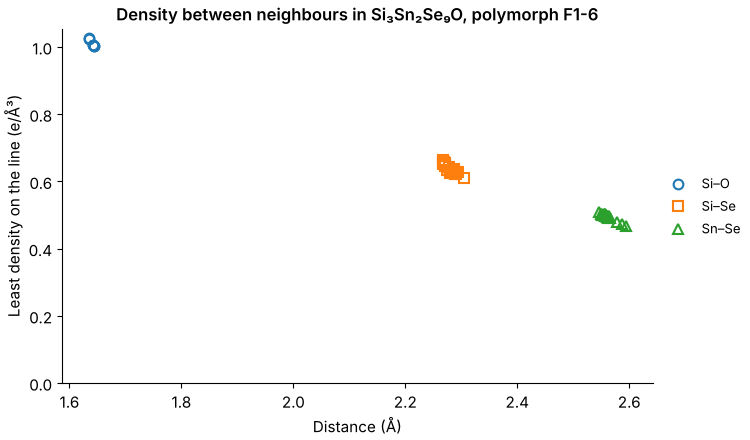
The least electron density on the straight line between each pair of neighbours, against their distance.

This is the density in e/Å³ along the densest contact of each pair of elements, against the share of the way from the first atom to the second.

| Share | Si–O, 1.63 Å | Si–Se, 2.27 Å | Sn–Se, 2.55 Å |
| --- | --- | --- | --- |
| 0.15 | 34.7 | 12.2 | 24.1 |
| 0.20 | 14.2 | 3.33 | 11.8 |
| 0.25 | 5.56 | 1.18 | 4.62 |
| 0.30 | 2.36 | 0.732 | 1.87 |
| 0.35 | 1.3 | 0.664 | 0.924 |
| 0.40 | 1.04 | 0.671 | 0.61 |
| 0.45 | 1.07 | 0.698 | 0.518 |
| 0.50 | 1.25 | 0.747 | 0.516 |
| 0.55 | 1.55 | 0.826 | 0.569 |
| 0.60 | 1.98 | 0.943 | 0.675 |
| 0.65 | 2.6 | 1.13 | 0.84 |
| 0.70 | 3.45 | 1.56 | 1.12 |
| 0.75 | 4.56 | 3.03 | 1.86 |
| 0.80 | 5.88 | 9.1 | 5.05 |
| 0.85 | 8.07 | 32.9 | 20.5 |

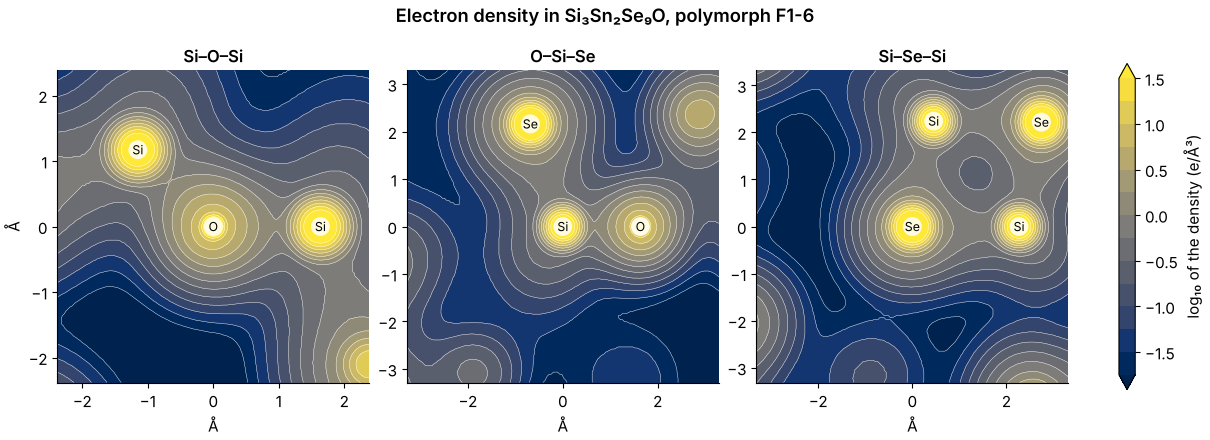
The density of all electrons in planes through Si–O–Si, O–Si–Se and Si–Se–Si, with contours a quarter of a decade apart. Atoms within 0.35 Å of a plane are labelled.

The electron localisation function, ELF, is near 1 where electrons pair, 0.5 in a uniform gas, and near 0 between closed shells. It was found from the smooth valence orbitals on a grid of 30×96×112 points, so it is only qualitative near a nucleus, and means nothing inside the cores. These are its values along the same lines.

| Share | Si–O | Si–Se | Sn–Se |
| --- | --- | --- | --- |
| 0.25 | 0.31 | 0.79 | 0.13 |
| 0.30 | 0.51 | 0.88 | 0.26 |
| 0.35 | 0.67 | 0.91 | 0.33 |
| 0.40 | 0.76 | 0.91 | 0.36 |
| 0.45 | 0.81 | 0.91 | 0.47 |
| 0.50 | 0.84 | 0.89 | 0.63 |
| 0.55 | 0.85 | 0.88 | 0.76 |
| 0.60 | 0.86 | 0.85 | 0.80 |
| 0.65 | 0.84 | 0.82 | 0.81 |
| 0.70 | 0.81 | 0.77 | 0.79 |
| 0.75 | 0.75 | 0.68 | 0.73 |

| Pair | Mean ELF where the density is least |
| --- | --- |
| Si–O | 0.77 |
| Si–Se | 0.89 |
| Sn–Se | 0.57 |

Only the outer shell of Si counts in this ELF, which raises it beside that element even where a bond is ionic. A high value there doesn't show covalent bonding.

Its maxima above 0.6 that lie over 0.45 Å from every nucleus mark bonding pairs, lone pairs, or the closed outer shell of an anion or a cation. One this close to a heavy atom can lie inside its core. In a void with almost no density the function is unreliable. Those over 0.5 Å beyond the nearest atom's covalent radius aren't listed. This is the highest beside each site.

| Nearest site | ELF | Fractional position | Distance (Å) | Next nearest | Its distance (Å) |
| --- | --- | --- | --- | --- | --- |
| Se15 | 0.94 | 0.067 0.365 0.188 | 0.92 | Si6 | 2.77 |
| Se14 | 0.94 | 0.767 0.312 0.366 | 0.90 | Si1 | 2.67 |
| Se11 | 0.94 | 0.100 0.917 0.384 | 0.86 | Si3 | 2.77 |
| Se25 | 0.94 | 0.967 0.281 0.821 | 0.87 | Si9 | 2.71 |
| Se17 | 0.94 | 0.733 0.198 0.179 | 0.95 | Si6 | 2.74 |
| Se24 | 0.94 | 0.600 0.312 0.982 | 0.83 | Si6 | 2.69 |
| Se2 | 0.94 | 0.100 0.854 0.688 | 0.90 | Sn4 | 2.92 |
| Se13 | 0.94 | 0.400 0.635 0.304 | 0.90 | Si7 | 2.65 |
| Se9 | 0.94 | 0.700 0.156 0.491 | 0.87 | Si3 | 2.68 |
| Se18 | 0.94 | 0.267 0.917 0.241 | 0.82 | Si3 | 2.73 |
| Se10 | 0.94 | 0.233 0.854 0.545 | 0.86 | Sn1 | 2.88 |
| Se21 | 0.94 | 0.533 0.708 0.973 | 0.88 | Sn2 | 2.93 |
| Se20 | 0.94 | 0.767 0.677 0.098 | 0.90 | Si7 | 2.67 |
| Se7 | 0.94 | 0.000 0.323 0.518 | 0.97 | Si1 | 2.71 |
| Se6 | 0.94 | 0.800 0.281 0.696 | 0.91 | Si8 | 2.72 |
| Se22 | 0.94 | 0.367 0.562 0.062 | 0.92 | Si7 | 2.66 |
| Se8 | 0.94 | 0.933 0.115 0.598 | 0.92 | Si9 | 2.70 |
| Se12 | 0.94 | 0.700 0.594 0.420 | 0.85 | Si4 | 2.66 |
| Se4 | 0.94 | 0.167 0.688 0.661 | 0.83 | Si4 | 2.66 |
| Se5 | 0.94 | 0.100 0.438 0.696 | 0.92 | Si8 | 2.79 |
| Se27 | 0.94 | 0.667 0.125 0.812 | 0.91 | Si9 | 2.65 |
| Se3 | 0.94 | 0.667 0.698 0.830 | 0.82 | Sn3 | 2.85 |
| Se16 | 0.94 | 0.933 0.146 0.286 | 0.86 | Si2 | 2.66 |
| Se19 | 0.93 | 0.100 0.958 0.107 | 0.86 | Sn2 | 2.90 |
| Se26 | 0.93 | 0.967 0.177 0.964 | 0.89 | Si6 | 2.66 |
| Se23 | 0.93 | 0.833 0.448 0.920 | 0.89 | Si8 | 2.73 |
| Se1 | 0.93 | 0.333 0.948 0.875 | 0.88 | Sn2 | 2.81 |
| Si4 | 0.92 | 0.100 0.583 0.562 | 0.88 | Se4 | 1.39 |
| Si1 | 0.92 | 0.367 0.385 0.500 | 0.84 | Se7 | 1.45 |
| Si5 | 0.91 | 0.400 0.427 0.161 | 0.90 | Se15 | 1.41 |
| Si7 | 0.91 | 0.133 0.635 0.232 | 0.95 | Se13 | 1.33 |
| Si2 | 0.90 | 0.200 0.167 0.366 | 0.94 | Se16 | 1.35 |
| Si3 | 0.90 | 0.867 0.052 0.330 | 0.88 | Se16 | 1.42 |
| Si8 | 0.90 | 0.533 0.344 0.750 | 0.96 | Se6 | 1.34 |
| Si6 | 0.90 | 0.533 0.271 0.062 | 0.95 | Se24 | 1.37 |
| Si9 | 0.90 | 0.467 0.208 0.705 | 0.98 | Se6 | 1.33 |
| O1 | 0.88 | 0.767 0.469 0.554 | 0.61 | Si4 | 1.91 |
| O3 | 0.87 | 0.767 0.531 0.223 | 0.56 | Si5 | 1.91 |
| O2 | 0.87 | 0.233 0.479 0.429 | 0.58 | Si1 | 1.90 |

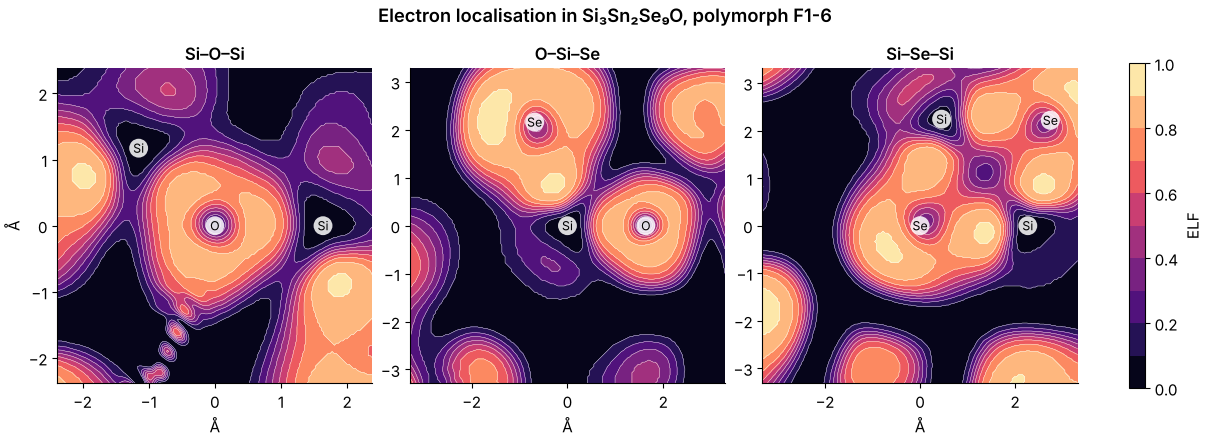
The electron localisation function of the valence electrons in planes through Si–O–Si, O–Si–Se and Si–Se–Si. Atoms within 0.35 Å of a plane are labelled, and values inside their cores mean nothing. Any specks or ragged edges where the density is low are numerical noise.

VASP averages an electron's electrostatic energy in the smooth density over a small sphere round each nucleus. Between atoms of one element, a lower energy tends to bind the core electrons more tightly. It isn't a core level, which also feels exchange and correlation, and the true shape of the atom's own shells inside its sphere. So calculated core levels can split by more or less. These are VASP's values in eV, with the atoms in order of atomic number.

```
 average (electrostatic) potential at core
       1-122.9739       2-122.9782       3-123.0625       4 -91.1399       5 -90.9833
       6 -90.8890       7 -91.1471       8 -91.0704       9 -91.0176      10 -91.1081
      11 -90.9555      12 -90.9441      13 -60.1215      14 -60.0014      15 -60.0100
      16 -60.0966      17 -60.1329      18 -59.9776      19 -59.9105      20 -60.0919
      21 -60.0209      22 -59.9930      23 -59.9884      24 -60.1173      25 -60.2358
      26 -59.9212      27 -60.0354      28 -60.0197      29 -60.1431      30 -59.9561
      31 -60.1488      32 -60.0855      33 -59.9964      34 -59.9469      35 -60.0865
      36 -59.9344      37 -59.9908      38 -60.0981      39 -60.1130      40 -84.4286
      41 -84.4664      42 -84.4468      43 -84.5630      44 -84.5228      45 -84.5244
```

| Site | Energy at the core (eV) | Below the element's mean (eV) | Madelung potential of the Bader charges (V) | Of the nominal charges (V) |
| --- | --- | --- | --- | --- |
| Si1 | -91.140 | +0.11 | -26.10 | -36.27 |
| Si2 | -90.983 | -0.05 | -15.02 | -31.08 |
| Si3 | -90.889 | -0.14 | -15.39 | -31.42 |
| Si4 | -91.147 | +0.12 | -26.54 | -36.51 |
| Si5 | -91.070 | +0.04 | -20.57 | -32.98 |
| Si6 | -91.018 | -0.01 | -14.99 | -30.41 |
| Si7 | -91.108 | +0.08 | -20.87 | -32.96 |
| Si8 | -90.956 | -0.07 | -15.49 | -31.00 |
| Si9 | -90.944 | -0.08 | -15.51 | -31.13 |
| Sn1 | -84.429 | -0.06 | -9.29 | -27.65 |
| Sn2 | -84.466 | -0.03 | -9.57 | -27.49 |
| Sn3 | -84.447 | -0.05 | -9.41 | -27.69 |
| Sn4 | -84.563 | +0.07 | -9.01 | -27.01 |
| Sn5 | -84.523 | +0.03 | -9.08 | -26.87 |
| Sn6 | -84.524 | +0.03 | -8.57 | -26.60 |
| Se1 | -60.121 | +0.08 | +4.90 | +18.60 |
| Se2 | -60.001 | -0.04 | +4.80 | +18.00 |
| Se3 | -60.010 | -0.03 | +4.72 | +18.18 |
| Se4 | -60.097 | +0.05 | +8.86 | +19.32 |
| Se5 | -60.133 | +0.09 | +8.35 | +19.82 |
| Se6 | -59.978 | -0.07 | +11.34 | +20.42 |
| Se7 | -59.910 | -0.13 | +12.13 | +19.86 |
| Se8 | -60.092 | +0.05 | +8.28 | +19.38 |
| Se9 | -60.021 | -0.02 | +11.50 | +20.29 |
| Se10 | -59.993 | -0.05 | +4.96 | +18.64 |
| Se11 | -59.988 | -0.06 | +8.26 | +19.55 |
| Se12 | -60.117 | +0.07 | +8.95 | +19.88 |
| Se13 | -60.236 | +0.19 | +8.79 | +20.66 |
| Se14 | -59.921 | -0.12 | +12.13 | +20.12 |
| Se15 | -60.035 | -0.01 | +11.92 | +21.28 |
| Se16 | -60.020 | -0.02 | +11.52 | +20.47 |
| Se17 | -60.143 | +0.10 | +8.40 | +20.05 |
| Se18 | -59.956 | -0.09 | +8.25 | +19.27 |
| Se19 | -60.149 | +0.11 | +4.88 | +18.52 |
| Se20 | -60.086 | +0.04 | +8.97 | +19.74 |
| Se21 | -59.996 | -0.05 | +4.73 | +17.99 |
| Se22 | -59.947 | -0.10 | +12.44 | +20.25 |
| Se23 | -60.087 | +0.04 | +8.38 | +19.38 |
| Se24 | -59.934 | -0.11 | +11.96 | +20.20 |
| Se25 | -59.991 | -0.05 | +11.29 | +20.07 |
| Se26 | -60.098 | +0.05 | +8.37 | +19.89 |
| Se27 | -60.113 | +0.07 | +8.24 | +19.17 |
| O1 | -122.974 | -0.03 | +26.74 | +36.20 |
| O2 | -122.978 | -0.03 | +26.81 | +36.38 |
| O3 | -123.062 | +0.06 | +26.24 | +38.09 |

The Madelung potentials are Ewald sums over point charges at the other nuclei. A higher one binds electrons more tightly, but it leaves out the atom's own charge and the shapes of its neighbours, so it need not follow small shifts. Their energy, E = ½ Σ qV, is -9.15 eV per atom with the Bader charges and -34.53 with the nominal ones.

## Thermal expansion and heat capacity of polymorph F1-6

The phonons here are calculated in the learned interatomic potential that was used for the structure search.

A harmonic crystal doesn't expand. A real one does because its frequencies change with strain, so that straining it can lower the phonons' free energy at the cost of some elastic energy. Two routes are taken. The first expands to first order about the static structure, which gives every direction. The second finds the least of the free energy over several volumes, which also gives the bulk modulus against temperature, but it keeps the static shape of the cell at each volume. Neither includes the change of frequency that the phonons' own amplitudes bring.

### Polymorph F1-6

The structure (P1, 45 atoms) was taken from DFT and relaxed again in the learned potential, since phonons need a structure at rest in the forces that are used. Its volume went from 27.397 to 26.666 Å³ per atom, a change of −2.7%, and the furthest that an atom moved within the cell was 0.044 Å. The conventional cell is then a = 4.730, b = 15.625 and c = 18.194 Å, with α = 113.7°, β = 95.9° and γ = 98.1°.

The force constants come from moving each of the 45 atoms of the primitive cell by ±0.02 Å along three axes, in a supercell of 1665 atoms whose shortest repeat is 37.1 Å. On a mesh of 16×6×4 wave vectors, which avoids Γ, the frequencies reach 30.99 THz and average 6.69 THz. The lowest is 0.11 THz, so none is imaginary.

The mesh's modes are spread as follows, per atom of the crystal. Each mode is divided among the elements by their shares of its kinetic energy.

| Frequency (THz) | All | O | Si | Se | Sn |
| --- | --- | --- | --- | --- | --- |
| 0.00 to 1.03 | 0.1205 | 0.0016 | 0.0077 | 0.0820 | 0.0292 |
| 1.03 to 2.07 | 0.4449 | 0.0036 | 0.0195 | 0.3214 | 0.1004 |
| 2.07 to 3.10 | 0.4847 | 0.0043 | 0.0235 | 0.4060 | 0.0510 |
| 3.10 to 4.13 | 0.2824 | 0.0044 | 0.0212 | 0.2235 | 0.0333 |
| 4.13 to 5.17 | 0.1480 | 0.0080 | 0.0196 | 0.1122 | 0.0082 |
| 5.17 to 6.20 | 0.2307 | 0.0074 | 0.0111 | 0.2051 | 0.0072 |
| 6.20 to 7.23 | 0.3009 | 0.0048 | 0.0047 | 0.2175 | 0.0739 |
| 7.23 to 8.27 | 0.2323 | 0.0104 | 0.0057 | 0.1216 | 0.0946 |
| 8.27 to 9.30 | 0.0667 | 0.0323 | 0.0153 | 0.0186 | 0.0005 |
| 9.30 to 10.33 | 0.0444 | 0.0218 | 0.0091 | 0.0134 | 0.0000 |
| 10.33 to 11.36 | 0.0667 | 0.0007 | 0.0534 | 0.0125 | 0.0001 |
| 11.36 to 12.40 | 0.0862 | 0.0197 | 0.0523 | 0.0139 | 0.0003 |
| 12.40 to 13.43 | 0.1381 | 0.0047 | 0.1106 | 0.0220 | 0.0008 |
| 13.43 to 14.46 | 0.1056 | 0.0031 | 0.0885 | 0.0137 | 0.0003 |
| 14.46 to 15.50 | 0.0812 | 0.0027 | 0.0667 | 0.0116 | 0.0002 |
| 15.50 to 16.53 | 0.0333 | 0.0019 | 0.0269 | 0.0045 | 0.0000 |
| 19.63 to 20.66 | 0.0194 | 0.0045 | 0.0148 | 0.0002 | 0.0000 |
| 20.66 to 21.70 | 0.0306 | 0.0082 | 0.0221 | 0.0002 | 0.0000 |
| 21.70 to 22.73 | 0.0167 | 0.0045 | 0.0121 | 0.0000 | 0.0000 |
| 28.93 to 29.96 | 0.0333 | 0.0253 | 0.0080 | 0.0000 | 0.0000 |
| 29.96 to 31.00 | 0.0333 | 0.0260 | 0.0073 | 0.0000 | 0.0000 |

#### Heat capacity and entropy

With x = hν/kT, a mode adds k·x²eˣ/(eˣ − 1)² to the heat capacity, k[x/(eˣ − 1) − ln(1 − e⁻ˣ)] to the entropy, and hν/2 + kT ln(1 − e⁻ˣ) to the free energy. These are averaged over the mesh, and given per atom. The mean square frequency is 78.80 THz², which corresponds to a Debye temperature of (h/k)·√(5⟨ν²⟩/3) = 550 K.

| T (K) | Free energy (meV) | Energy (meV) | Entropy (k) | Cv (k) | Cv (J/(g K)) |
| --- | --- | --- | --- | --- | --- |
| 0 | 41.50 | 41.50 | 0.0000 | 0.0000 | 0.0000 |
| 30 | 41.25 | 42.04 | 0.3088 | 0.5636 | 0.0670 |
| 40 | 40.90 | 42.63 | 0.5035 | 0.7952 | 0.0946 |
| 50 | 40.38 | 43.41 | 0.7029 | 0.9950 | 0.1184 |
| 75 | 38.34 | 46.00 | 1.1865 | 1.3980 | 0.1663 |
| 100 | 35.29 | 49.36 | 1.6323 | 1.7021 | 0.2025 |
| 125 | 31.33 | 53.29 | 2.0383 | 1.9351 | 0.2302 |
| 150 | 26.54 | 57.66 | 2.4078 | 2.1157 | 0.2517 |
| 200 | 14.73 | 67.36 | 3.0539 | 2.3688 | 0.2818 |
| 250 | 0.36 | 77.94 | 3.6012 | 2.5310 | 0.3011 |
| 300 | −16.19 | 89.10 | 4.0729 | 2.6400 | 0.3140 |
| 350 | −34.65 | 100.65 | 4.4859 | 2.7161 | 0.3231 |
| 400 | −54.78 | 112.47 | 4.8524 | 2.7712 | 0.3297 |
| 450 | −76.41 | 124.51 | 5.1812 | 2.8122 | 0.3345 |
| 500 | −99.39 | 136.69 | 5.4792 | 2.8433 | 0.3382 |
| 600 | −148.92 | 161.40 | 6.0018 | 2.8867 | 0.3434 |
| 700 | −202.61 | 186.40 | 6.4490 | 2.9145 | 0.3467 |
| 800 | −259.90 | 211.60 | 6.8395 | 2.9334 | 0.3490 |
| 900 | −320.36 | 236.94 | 7.1858 | 2.9467 | 0.3505 |
| 1000 | −383.65 | 262.38 | 7.4968 | 2.9564 | 0.3517 |

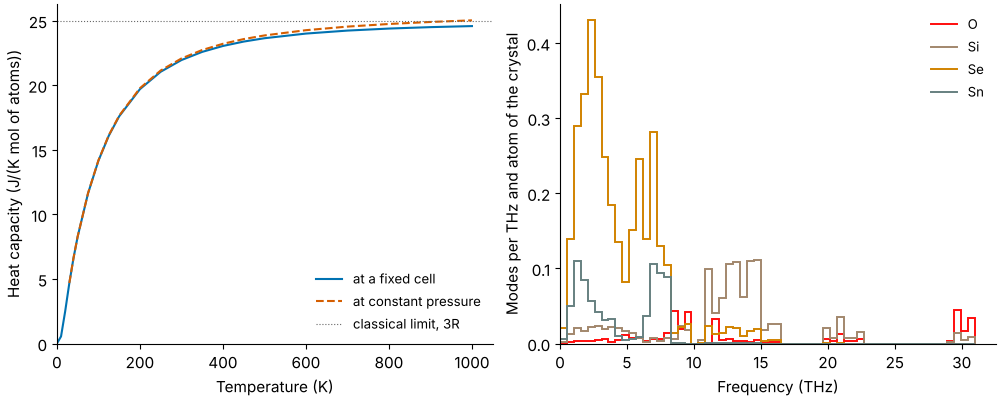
The lattice's heat capacity in F1-6 (left), and the density of the phonons from which it comes, divided among the elements by their shares of each mode's kinetic energy (right).

#### Stiffness

The cell was strained by ±0.6% in each of the six Voigt directions, with shears as engineering strains, and its atoms were relaxed each time. x, y and z are the Cartesian axes in which the conventional cell's unit vectors are a = (−1.000, 0.000, 0.001), b = (0.141, −0.990, 0.001), c = (0.104, 0.421, 0.901). Stresses are in GPa, and positive in tension.

| Strain | xx | yy | zz | yz | xz | xy | Energy (meV/atom) | Largest shift (Å) |
| --- | --- | --- | --- | --- | --- | --- | --- | --- |
| +xx | 0.197 | 0.171 | 0.065 | 0.059 | 0.002 | 0.001 | 0.102 | 0.011 |
| −xx | −0.200 | −0.176 | −0.068 | −0.060 | −0.002 | −0.001 | 0.103 | 0.010 |
| +yy | 0.170 | 0.386 | 0.095 | 0.135 | 0.007 | 0.005 | 0.196 | 0.018 |
| −yy | −0.177 | −0.390 | −0.098 | −0.135 | −0.007 | −0.005 | 0.197 | 0.017 |
| +zz | 0.064 | 0.095 | 0.115 | 0.008 | −0.004 | −0.002 | 0.061 | 0.018 |
| −zz | −0.068 | −0.098 | −0.124 | −0.007 | 0.005 | 0.002 | 0.064 | 0.019 |
| +yz | 0.059 | 0.135 | 0.008 | 0.087 | −0.002 | 0.006 | 0.046 | 0.011 |
| −yz | −0.060 | −0.136 | −0.008 | −0.085 | 0.002 | −0.006 | 0.046 | 0.012 |
| +xz | 0.001 | 0.006 | −0.006 | −0.002 | 0.059 | 0.050 | 0.032 | 0.016 |
| −xz | −0.003 | −0.008 | 0.004 | 0.003 | −0.059 | −0.050 | 0.032 | 0.016 |
| +xy | 0.000 | 0.004 | −0.003 | 0.006 | 0.050 | 0.142 | 0.071 | 0.019 |
| −xy | −0.003 | −0.006 | 0.001 | −0.007 | −0.050 | −0.142 | 0.074 | 0.019 |

Each column of the stiffness is the difference between two such stresses over 0.012. So C₁₁ = (0.197 − (−0.200))/0.012 = 33.1 GPa. Making the matrix symmetric and giving it the relaxed structure's symmetry changes no entry by more than 0.1 GPa.

| C (GPa) | xx | yy | zz | yz | xz | xy |
| --- | --- | --- | --- | --- | --- | --- |
| xx | 33.1 | 28.9 | 11.1 | 9.9 | 0.3 | 0.2 |
| yy | 28.9 | 64.7 | 16.1 | 22.5 | 1.2 | 0.8 |
| zz | 11.1 | 16.1 | 19.9 | 1.3 | −0.7 | −0.3 |
| yz | 9.9 | 22.5 | 1.3 | 14.3 | −0.3 | 1.0 |
| xz | 0.3 | 1.2 | −0.7 | −0.3 | 9.8 | 8.3 |
| xy | 0.2 | 0.8 | −0.3 | 1.0 | 8.3 | 23.7 |

Its least eigenvalue is 3.5 GPa, so it resists every strain. Its inverse is the compliance S, and one over the sum of S's upper left nine entries is the static bulk modulus under even pressure, 15.8 GPa.

#### Grüneisen parameters

The force constants were calculated again in each of the twelve strained cells. A mode with eigenvector e and angular frequency ω then has γᵢ = −⟨e|∂D/∂εᵢ|e⟩/(2ω²) = −∂ln ω/∂εᵢ, where D is the dynamical matrix, and its volume parameter is the mean of γ along x, y and z. The optical modes at Γ are these. Modes within 0.005 THz share their mean. No separate long-range electric term is added to the phonons, so the splitting of longitudinal from transverse optical modes is missing at Γ and rough near it.

| Mode | THz | Mostly | γ xx | γ yy | γ zz | γ volume |
| --- | --- | --- | --- | --- | --- | --- |
| 4 | 0.72 | Se 65% | 2.51 | 2.15 | 3.10 | 2.58 |
| 5 | 0.80 | Se 67% | 0.83 | 1.45 | 1.84 | 1.37 |
| 6 | 0.84 | Se 68% | 0.65 | 0.23 | 3.18 | 1.35 |
| 7 | 0.91 | Se 67% | 1.14 | −0.20 | 2.97 | 1.31 |
| 8 | 0.92 | Se 67% | 1.16 | 0.58 | 3.23 | 1.66 |
| 9 | 0.98 | Se 66% | 1.24 | 0.88 | 4.13 | 2.08 |
| 10 | 1.02 | Se 67% | 1.79 | 1.42 | 2.90 | 2.03 |
| 11 | 1.08 | Se 68% | 1.12 | 0.31 | 1.85 | 1.10 |
| 12 | 1.14 | Se 66% | 1.56 | 1.59 | 1.47 | 1.54 |
| 13 | 1.19 | Se 70% | 1.52 | 0.67 | 3.79 | 1.99 |
| 14 | 1.20 | Se 71% | 1.11 | 0.83 | 3.66 | 1.87 |
| 15 | 1.27 | Se 64% | 0.99 | 1.09 | 1.33 | 1.13 |
| 16 | 1.38 | Se 77% | 0.86 | 0.14 | 0.97 | 0.66 |
| 17 | 1.46 | Se 73% | 1.44 | 1.30 | 0.65 | 1.13 |
| 18 | 1.49 | Se 61% | 0.23 | −0.11 | 0.83 | 0.32 |
| 19 | 1.59 | Se 68% | 0.59 | 0.33 | 0.11 | 0.34 |
| 20 | 1.73 | Se 73% | 0.10 | 1.16 | 0.19 | 0.48 |
| 21 | 1.83 | Se 86% | 0.89 | 1.77 | 0.53 | 1.06 |
| 22 | 1.87 | Se 81% | 0.97 | 0.39 | 0.62 | 0.66 |
| 23 | 1.93 | Se 79% | 1.29 | 0.92 | 0.31 | 0.84 |
| 24 | 1.98 | Se 78% | 0.55 | 0.77 | 0.01 | 0.44 |
| 25 | 2.04 | Se 74% | 0.48 | 0.65 | 0.15 | 0.43 |
| 26 | 2.07 | Se 77% | 0.75 | 0.95 | 0.44 | 0.71 |
| 27 | 2.10 | Se 72% | 0.39 | 0.21 | 0.19 | 0.26 |
| 28 | 2.18 | Se 70% | 0.05 | 0.80 | 0.22 | 0.36 |
| 29 | 2.28 | Se 67% | −0.42 | 0.24 | 0.14 | −0.01 |
| 30 | 2.30 | Se 85% | 0.49 | 0.43 | −0.03 | 0.30 |
| 31 | 2.35 | Se 82% | 0.25 | 0.73 | 0.14 | 0.38 |
| 32 | 2.44 | Se 95% | 1.71 | 1.21 | 0.79 | 1.24 |
| 33 | 2.46 | Se 82% | 0.26 | 0.47 | 0.41 | 0.38 |
| 34 | 2.48 | Se 81% | 0.53 | 0.68 | 0.29 | 0.50 |
| 35 | 2.51 | Se 91% | 1.16 | 0.78 | 0.45 | 0.80 |
| 36 | 2.55 | Se 86% | 0.95 | 0.68 | 0.69 | 0.77 |
| 37 | 2.59 | Se 90% | 0.90 | 0.71 | 0.36 | 0.66 |
| 38 | 2.61 | Se 88% | 0.89 | 0.84 | 0.30 | 0.67 |
| 39 | 2.65 | Se 93% | 1.59 | 1.11 | 0.70 | 1.13 |
| 40 | 2.67 | Se 90% | 1.57 | 1.19 | 0.80 | 1.19 |
| 41 | 2.71 | Se 78% | 0.42 | 0.44 | 0.23 | 0.36 |
| 42 | 2.73 | Se 89% | 1.06 | 0.92 | 0.49 | 0.82 |
| 43 | 2.80 | Se 74% | 0.59 | 0.79 | 0.32 | 0.56 |
| 44 | 2.83 | Se 73% | 0.51 | 0.79 | 0.28 | 0.53 |
| 45 | 2.85 | Se 81% | 1.08 | 0.81 | 0.69 | 0.86 |
| 46 | 2.91 | Se 79% | 0.77 | 0.85 | 0.50 | 0.71 |
| 47 | 2.97 | Se 82% | 0.75 | 0.55 | 0.23 | 0.51 |
| 48 | 3.11 | Se 83% | 0.81 | 0.74 | 0.26 | 0.60 |
| 49 | 3.16 | Se 87% | 0.61 | 0.66 | 0.15 | 0.47 |
| 50 | 3.25 | Se 84% | 0.60 | 0.74 | 0.22 | 0.52 |
| 51 | 3.29 | Se 82% | 0.61 | 0.72 | 0.25 | 0.52 |
| 52 | 3.30 | Se 90% | 0.59 | 0.68 | 0.22 | 0.50 |
| 53 | 3.39 | Se 83% | 0.95 | 0.68 | 0.34 | 0.65 |
| 54 | 3.49 | Se 91% | 0.84 | 0.63 | 0.20 | 0.56 |
| 55 | 3.62 | Se 79% | 0.11 | 0.35 | 0.30 | 0.25 |
| 56 | 3.73 | Se 83% | 0.12 | 0.15 | −0.01 | 0.09 |
| 57 | 3.79 | Se 72% | 0.25 | 0.42 | 0.10 | 0.26 |
| 58 | 3.86 | Se 72% | 0.22 | 0.33 | 0.03 | 0.19 |
| 59 | 3.94 | Se 86% | 0.26 | 0.42 | 0.08 | 0.25 |
| 60 | 3.99 | Se 76% | −0.01 | 0.22 | −0.03 | 0.06 |
| 61 | 4.05 | Se 65% | 0.35 | 0.32 | 0.08 | 0.25 |
| 62 | 4.34 | Se 79% | 0.27 | 0.35 | 0.10 | 0.24 |
| 63 | 4.38 | Se 78% | 0.00 | 0.33 | 0.09 | 0.14 |
| 64 | 4.52 | Se 78% | 0.22 | 0.28 | 0.01 | 0.17 |
| 65 | 4.83 | Se 78% | 0.22 | 0.06 | 0.03 | 0.10 |
| 66 | 5.11 | Se 84% | 0.35 | 0.20 | 0.12 | 0.22 |
| 67 | 5.16 | Se 41% | 0.07 | 0.44 | 0.20 | 0.24 |
| 68 | 5.20 | Se 87% | 0.10 | 0.18 | 0.11 | 0.13 |
| 69 | 5.48 | Se 83% | 0.13 | 0.29 | 0.12 | 0.18 |
| 70 | 5.59 | Se 97% | 0.44 | 0.65 | 0.16 | 0.42 |
| 71 | 5.60 | Se 96% | 0.30 | 0.63 | 0.26 | 0.40 |
| 72 | 5.94 | Se 99% | 0.40 | 0.67 | 0.29 | 0.46 |
| 73 | 5.96 | Se 98% | 0.49 | 0.53 | 0.26 | 0.43 |
| 74 | 6.01 | Se 95% | 0.48 | 0.61 | 0.17 | 0.42 |
| 75 | 6.07 | Se 93% | 0.46 | 0.31 | 0.14 | 0.31 |
| 76 | 6.09 | Se 96% | 0.33 | 0.53 | 0.28 | 0.38 |
| 77 | 6.15 | Se 93% | 0.20 | 0.45 | 0.16 | 0.27 |
| 78 | 6.19 | Se 66% | 0.10 | 0.80 | 0.24 | 0.38 |
| 79 | 6.27 | Se 65% | 0.15 | 0.80 | 0.20 | 0.39 |
| 80 | 6.49 | Se 98% | 0.23 | 0.57 | 0.18 | 0.33 |
| 81 | 6.64 | Se 91% | 0.31 | 0.38 | 0.14 | 0.28 |
| 82 | 6.68 | Se 69% | 0.11 | 0.84 | 0.32 | 0.42 |
| 83 | 6.76 | Se 58% | 0.50 | 0.97 | 0.28 | 0.58 |
| 84 | 6.79 | Se 67% | 0.26 | 0.80 | 0.39 | 0.48 |
| 85 | 6.98 | Se 70% | 0.24 | 0.87 | 0.40 | 0.50 |
| 86 | 7.02 | Se 70% | 0.29 | 0.42 | 0.14 | 0.28 |
| 87 | 7.04 | Se 72% | 0.30 | 0.48 | 0.17 | 0.31 |
| 88 | 7.13 | Se 63% | 0.32 | 0.56 | 0.14 | 0.34 |
| 89 | 7.15 | Se 66% | 0.38 | 0.69 | 0.16 | 0.41 |
| 90 | 7.16 | Se 85% | 0.25 | 0.33 | 0.14 | 0.24 |
| 91 | 7.18 | Se 89% | 0.20 | 0.44 | 0.17 | 0.27 |
| 92 | 7.25 | Se 61% | 0.49 | 1.05 | 0.41 | 0.65 |
| 93 | 7.41 | Se 56% | 0.62 | 0.81 | 0.32 | 0.58 |
| 94 | 7.63 | Se 52% | 0.45 | 0.70 | 0.29 | 0.48 |
| 95 | 7.67 | Se 54% | 0.42 | 0.75 | 0.22 | 0.47 |
| 96 | 7.81 | Se 56% | 0.43 | 0.45 | 0.19 | 0.36 |
| 97 | 7.90 | Se 49% | 0.21 | 0.67 | 0.07 | 0.32 |
| 98 | 7.94 | Sn 50% | 0.42 | 0.62 | 0.12 | 0.39 |
| 99 | 8.00 | Sn 51% | 0.38 | 0.61 | 0.21 | 0.40 |
| 100 | 8.18 | Se 47% | 0.37 | 0.76 | 0.22 | 0.45 |
| 101 | 8.22 | O 43% | 0.05 | 0.47 | 0.10 | 0.21 |
| 102 | 8.58 | O 51% | −0.21 | 0.43 | 0.03 | 0.08 |
| 103 | 8.61 | O 81% | −0.02 | −0.06 | −0.01 | −0.03 |
| 104 | 9.05 | Si 44% | 0.15 | 0.44 | 0.24 | 0.28 |
| 105 | 9.49 | O 56% | 0.54 | 0.30 | 0.15 | 0.33 |
| 106 | 9.63 | O 42% | 0.40 | 0.26 | 0.08 | 0.25 |
| 107 | 10.84 | Si 79% | 0.02 | 0.57 | 0.24 | 0.28 |
| 108 | 10.85 | Si 80% | −0.03 | 0.58 | 0.20 | 0.25 |
| 109 | 10.92 | Si 81% | −0.02 | 0.50 | 0.15 | 0.21 |
| 110 | 11.49 | O 75% | 1.10 | 0.57 | 0.11 | 0.60 |
| 111 | 11.73 | Si 80% | 0.09 | 0.66 | 0.18 | 0.31 |
| 112 | 12.15 | Si 78% | −0.13 | 0.86 | 0.21 | 0.31 |
| 113 | 12.44 | Si 78% | 0.32 | 0.33 | 0.07 | 0.24 |
| 114 | 12.62 | Si 78% | 0.18 | 0.56 | 0.10 | 0.28 |
| 115 | 12.66 | Si 66% | 0.30 | 0.09 | 0.00 | 0.13 |
| 116 | 12.82 | Si 81% | 0.25 | 0.48 | 0.11 | 0.28 |
| 117 | 12.88 | Si 83% | 0.25 | 0.30 | 0.06 | 0.20 |
| 118 | 13.08 | Si 81% | 0.36 | 0.68 | 0.13 | 0.39 |
| 119 | 13.25 | Si 85% | 0.17 | 0.59 | 0.11 | 0.29 |
| 120 | 13.68 | Si 70% | 0.29 | 0.12 | −0.01 | 0.14 |
| 121 | 13.87 | Si 82% | 0.32 | 0.50 | 0.08 | 0.30 |
| 122 | 14.00 | Si 86% | 0.34 | 0.40 | 0.11 | 0.28 |
| 123 | 14.34 | Si 83% | 0.34 | 0.27 | 0.06 | 0.23 |
| 124 | 14.50 | Si 84% | 0.33 | 0.46 | 0.10 | 0.29 |
| 125 | 14.55 | Si 84% | 0.34 | 0.49 | 0.10 | 0.31 |
| 126 | 14.69 | Si 84% | 0.29 | 0.47 | 0.12 | 0.29 |
| 127 | 14.91 | Si 81% | 0.31 | 0.57 | 0.08 | 0.32 |
| 128 | 15.75 | Si 84% | 0.29 | 0.33 | 0.10 | 0.24 |
| 129 | 16.22 | Si 82% | 0.19 | 0.36 | 0.05 | 0.20 |
| 130 | 19.65 | Si 79% | 0.87 | 0.13 | −0.04 | 0.32 |
| 131 | 21.07 | Si 72% | 0.37 | 0.40 | 0.17 | 0.31 |
| 132 | 22.71 | Si 73% | 0.59 | 0.68 | 0.08 | 0.45 |
| 133 | 29.38 | O 73% | 0.36 | 0.38 | −0.03 | 0.24 |
| 134 | 29.47 | O 77% | 0.10 | 0.52 | −0.01 | 0.20 |
| 135 | 30.62 | O 83% | 0.35 | −0.05 | −0.13 | 0.06 |

Over the whole mesh, with the branches numbered by frequency at each wave vector:

| Branch | Range (THz) | Mean γ | Its standard deviation | Heat capacity at 300 K (k) | Mostly |
| --- | --- | --- | --- | --- | --- |
| 1 | 0.11 to 1.05 | 1.22 | 0.67 | 0.999 | Se 70% |
| 2 | 0.17 to 1.14 | 1.14 | 0.68 | 0.999 | Se 68% |
| 3 | 0.25 to 1.16 | 1.29 | 0.60 | 0.998 | Se 68% |
| 4 | 0.50 to 1.20 | 1.33 | 0.55 | 0.998 | Se 68% |
| 5 | 0.62 to 1.22 | 1.15 | 0.68 | 0.998 | Se 67% |
| 6 | 0.70 to 1.27 | 1.23 | 0.56 | 0.998 | Se 67% |
| 7 | 0.76 to 1.32 | 1.28 | 0.53 | 0.997 | Se 68% |
| 8 | 0.82 to 1.38 | 1.08 | 0.46 | 0.997 | Se 67% |
| 9 | 0.88 to 1.41 | 1.03 | 0.49 | 0.997 | Se 68% |
| 10 | 0.96 to 1.44 | 1.02 | 0.48 | 0.997 | Se 68% |
| 11 | 1.05 to 1.48 | 1.11 | 0.61 | 0.996 | Se 68% |
| 12 | 1.11 to 1.51 | 0.98 | 0.44 | 0.996 | Se 69% |
| 13 | 1.17 to 1.55 | 0.95 | 0.33 | 0.996 | Se 70% |
| 14 | 1.20 to 1.57 | 0.86 | 0.30 | 0.996 | Se 69% |
| 15 | 1.27 to 1.62 | 0.79 | 0.29 | 0.995 | Se 68% |
| 16 | 1.36 to 1.64 | 0.77 | 0.28 | 0.995 | Se 69% |
| 17 | 1.43 to 1.69 | 0.71 | 0.24 | 0.995 | Se 72% |
| 18 | 1.49 to 1.72 | 0.67 | 0.25 | 0.994 | Se 72% |
| 19 | 1.58 to 1.77 | 0.54 | 0.28 | 0.994 | Se 72% |
| 20 | 1.65 to 1.82 | 0.70 | 0.21 | 0.993 | Se 74% |
| 21 | 1.74 to 1.86 | 0.76 | 0.16 | 0.993 | Se 77% |
| 22 | 1.83 to 1.89 | 0.80 | 0.21 | 0.993 | Se 81% |
| 23 | 1.86 to 1.94 | 0.82 | 0.14 | 0.992 | Se 81% |
| 24 | 1.92 to 2.01 | 0.68 | 0.19 | 0.992 | Se 78% |
| 25 | 1.97 to 2.04 | 0.58 | 0.22 | 0.991 | Se 78% |
| 26 | 2.02 to 2.12 | 0.61 | 0.23 | 0.991 | Se 79% |
| 27 | 2.06 to 2.16 | 0.61 | 0.30 | 0.991 | Se 80% |
| 28 | 2.08 to 2.22 | 0.67 | 0.36 | 0.990 | Se 82% |
| 29 | 2.12 to 2.28 | 0.61 | 0.37 | 0.990 | Se 81% |
| 30 | 2.15 to 2.33 | 0.66 | 0.25 | 0.989 | Se 84% |
| 31 | 2.20 to 2.39 | 0.77 | 0.14 | 0.989 | Se 85% |
| 32 | 2.22 to 2.43 | 0.87 | 0.16 | 0.989 | Se 86% |
| 33 | 2.27 to 2.46 | 0.73 | 0.18 | 0.988 | Se 85% |
| 34 | 2.29 to 2.48 | 0.77 | 0.11 | 0.988 | Se 86% |
| 35 | 2.35 to 2.54 | 0.74 | 0.10 | 0.987 | Se 86% |
| 36 | 2.40 to 2.56 | 0.76 | 0.07 | 0.987 | Se 85% |
| 37 | 2.48 to 2.59 | 0.78 | 0.12 | 0.986 | Se 87% |
| 38 | 2.52 to 2.63 | 0.66 | 0.11 | 0.986 | Se 86% |
| 39 | 2.55 to 2.69 | 0.68 | 0.16 | 0.985 | Se 86% |
| 40 | 2.61 to 2.72 | 0.65 | 0.18 | 0.985 | Se 84% |
| 41 | 2.68 to 2.76 | 0.65 | 0.16 | 0.984 | Se 85% |
| 42 | 2.72 to 2.81 | 0.53 | 0.10 | 0.984 | Se 82% |
| 43 | 2.76 to 2.87 | 0.57 | 0.10 | 0.983 | Se 82% |
| 44 | 2.81 to 2.91 | 0.55 | 0.06 | 0.983 | Se 80% |
| 45 | 2.85 to 2.98 | 0.56 | 0.09 | 0.982 | Se 83% |
| 46 | 2.89 to 3.05 | 0.60 | 0.09 | 0.981 | Se 83% |
| 47 | 2.97 to 3.10 | 0.59 | 0.09 | 0.981 | Se 85% |
| 48 | 3.04 to 3.15 | 0.59 | 0.15 | 0.980 | Se 83% |
| 49 | 3.11 to 3.20 | 0.56 | 0.09 | 0.979 | Se 84% |
| 50 | 3.17 to 3.26 | 0.57 | 0.17 | 0.978 | Se 82% |
| 51 | 3.22 to 3.30 | 0.57 | 0.21 | 0.978 | Se 82% |
| 52 | 3.29 to 3.41 | 0.39 | 0.14 | 0.977 | Se 81% |
| 53 | 3.36 to 3.50 | 0.39 | 0.11 | 0.976 | Se 80% |
| 54 | 3.45 to 3.59 | 0.35 | 0.11 | 0.974 | Se 80% |
| 55 | 3.59 to 3.73 | 0.24 | 0.03 | 0.972 | Se 75% |
| 56 | 3.65 to 3.82 | 0.20 | 0.05 | 0.970 | Se 75% |
| 57 | 3.78 to 3.88 | 0.25 | 0.04 | 0.969 | Se 75% |
| 58 | 3.84 to 3.91 | 0.25 | 0.08 | 0.969 | Se 74% |
| 59 | 3.93 to 4.14 | 0.24 | 0.06 | 0.966 | Se 80% |
| 60 | 3.98 to 4.17 | 0.30 | 0.09 | 0.965 | Se 83% |
| 61 | 4.04 to 4.23 | 0.23 | 0.04 | 0.964 | Se 76% |
| 62 | 4.23 to 4.34 | 0.22 | 0.02 | 0.962 | Se 79% |
| 63 | 4.32 to 4.39 | 0.19 | 0.03 | 0.960 | Se 78% |
| 64 | 4.40 to 4.65 | 0.17 | 0.04 | 0.957 | Se 79% |
| 65 | 4.83 to 4.91 | 0.14 | 0.03 | 0.951 | Se 80% |
| 66 | 4.98 to 5.11 | 0.16 | 0.07 | 0.948 | Se 69% |
| 67 | 5.07 to 5.20 | 0.18 | 0.07 | 0.945 | Se 71% |
| 68 | 5.19 to 5.30 | 0.13 | 0.02 | 0.944 | Se 82% |
| 69 | 5.31 to 5.47 | 0.21 | 0.06 | 0.940 | Se 82% |
| 70 | 5.53 to 5.61 | 0.37 | 0.02 | 0.936 | Se 95% |
| 71 | 5.60 to 5.79 | 0.29 | 0.09 | 0.934 | Se 80% |
| 72 | 5.86 to 5.99 | 0.34 | 0.09 | 0.928 | Se 89% |
| 73 | 5.95 to 6.02 | 0.41 | 0.03 | 0.927 | Se 97% |
| 74 | 5.99 to 6.05 | 0.38 | 0.01 | 0.926 | Se 95% |
| 75 | 6.05 to 6.11 | 0.34 | 0.02 | 0.925 | Se 93% |
| 76 | 6.08 to 6.18 | 0.36 | 0.01 | 0.924 | Se 94% |
| 77 | 6.12 to 6.28 | 0.31 | 0.06 | 0.923 | Se 83% |
| 78 | 6.19 to 6.35 | 0.35 | 0.12 | 0.921 | Se 61% |
| 79 | 6.27 to 6.38 | 0.38 | 0.03 | 0.919 | Se 64% |
| 80 | 6.40 to 6.49 | 0.33 | 0.01 | 0.916 | Se 95% |
| 81 | 6.62 to 6.66 | 0.30 | 0.01 | 0.911 | Se 89% |
| 82 | 6.68 to 6.76 | 0.38 | 0.02 | 0.909 | Se 68% |
| 83 | 6.77 to 6.85 | 0.47 | 0.08 | 0.906 | Se 59% |
| 84 | 6.80 to 6.93 | 0.44 | 0.05 | 0.905 | Se 68% |
| 85 | 6.95 to 6.99 | 0.36 | 0.04 | 0.903 | Se 71% |
| 86 | 6.98 to 7.04 | 0.37 | 0.09 | 0.902 | Se 62% |
| 87 | 7.03 to 7.07 | 0.35 | 0.05 | 0.900 | Se 74% |
| 88 | 7.06 to 7.14 | 0.37 | 0.07 | 0.899 | Se 69% |
| 89 | 7.09 to 7.16 | 0.37 | 0.07 | 0.898 | Se 75% |
| 90 | 7.14 to 7.18 | 0.30 | 0.03 | 0.897 | Se 86% |
| 91 | 7.16 to 7.25 | 0.49 | 0.08 | 0.896 | Se 67% |
| 92 | 7.25 to 7.35 | 0.47 | 0.10 | 0.893 | Se 58% |
| 93 | 7.33 to 7.42 | 0.54 | 0.07 | 0.892 | Se 56% |
| 94 | 7.36 to 7.64 | 0.50 | 0.04 | 0.887 | Se 53% |
| 95 | 7.52 to 7.69 | 0.45 | 0.12 | 0.884 | Se 51% |
| 96 | 7.65 to 7.90 | 0.37 | 0.02 | 0.882 | Se 59% |
| 97 | 7.70 to 7.92 | 0.42 | 0.09 | 0.879 | Se 51% |
| 98 | 7.80 to 7.96 | 0.36 | 0.02 | 0.877 | Se 51% |
| 99 | 7.86 to 8.01 | 0.40 | 0.01 | 0.876 | Se 50% |
| 100 | 7.93 to 8.19 | 0.38 | 0.06 | 0.873 | Se 49% |
| 101 | 7.95 to 8.26 | 0.33 | 0.08 | 0.871 | Se 41% |
| 102 | 8.57 to 8.60 | 0.06 | 0.03 | 0.857 | O 67% |
| 103 | 8.60 to 9.06 | 0.03 | 0.05 | 0.850 | O 61% |
| 104 | 9.05 to 9.19 | 0.24 | 0.02 | 0.840 | Si 43% |
| 105 | 9.41 to 9.57 | 0.24 | 0.07 | 0.828 | O 49% |
| 106 | 9.59 to 9.72 | 0.30 | 0.04 | 0.823 | O 49% |
| 107 | 10.84 to 11.01 | 0.23 | 0.01 | 0.780 | Si 81% |
| 108 | 10.86 to 11.07 | 0.25 | 0.03 | 0.778 | Si 80% |
| 109 | 10.92 to 11.08 | 0.26 | 0.03 | 0.777 | Si 79% |
| 110 | 11.49 to 11.64 | 0.46 | 0.10 | 0.758 | O 58% |
| 111 | 11.73 to 11.84 | 0.27 | 0.03 | 0.750 | Si 64% |
| 112 | 12.10 to 12.30 | 0.30 | 0.01 | 0.736 | Si 80% |
| 113 | 12.19 to 12.49 | 0.24 | 0.03 | 0.731 | Si 71% |
| 114 | 12.39 to 12.65 | 0.23 | 0.06 | 0.725 | Si 75% |
| 115 | 12.46 to 12.83 | 0.25 | 0.05 | 0.721 | Si 80% |
| 116 | 12.65 to 12.95 | 0.28 | 0.03 | 0.716 | Si 81% |
| 117 | 12.89 to 13.09 | 0.31 | 0.03 | 0.706 | Si 82% |
| 118 | 13.07 to 13.28 | 0.34 | 0.03 | 0.698 | Si 82% |
| 119 | 13.26 to 13.67 | 0.26 | 0.04 | 0.693 | Si 80% |
| 120 | 13.40 to 13.80 | 0.22 | 0.05 | 0.687 | Si 80% |
| 121 | 13.78 to 13.98 | 0.30 | 0.01 | 0.673 | Si 84% |
| 122 | 14.00 to 14.11 | 0.29 | 0.01 | 0.667 | Si 84% |
| 123 | 14.12 to 14.35 | 0.26 | 0.02 | 0.661 | Si 85% |
| 124 | 14.21 to 14.51 | 0.28 | 0.01 | 0.657 | Si 87% |
| 125 | 14.54 to 14.72 | 0.30 | 0.02 | 0.645 | Si 84% |
| 126 | 14.68 to 14.86 | 0.30 | 0.01 | 0.641 | Si 82% |
| 127 | 14.87 to 14.98 | 0.31 | 0.01 | 0.635 | Si 80% |
| 128 | 15.24 to 15.78 | 0.24 | 0.00 | 0.614 | Si 82% |
| 129 | 15.91 to 16.27 | 0.21 | 0.00 | 0.591 | Si 79% |
| 130 | 19.65 to 20.85 | 0.35 | 0.02 | 0.450 | Si 75% |
| 131 | 21.00 to 21.08 | 0.31 | 0.00 | 0.420 | Si 73% |
| 132 | 21.33 to 22.71 | 0.43 | 0.02 | 0.385 | Si 72% |
| 133 | 29.39 to 29.67 | 0.20 | 0.01 | 0.201 | O 76% |
| 134 | 29.48 to 30.08 | 0.17 | 0.03 | 0.195 | O 76% |
| 135 | 30.51 to 30.99 | 0.09 | 0.03 | 0.181 | O 78% |

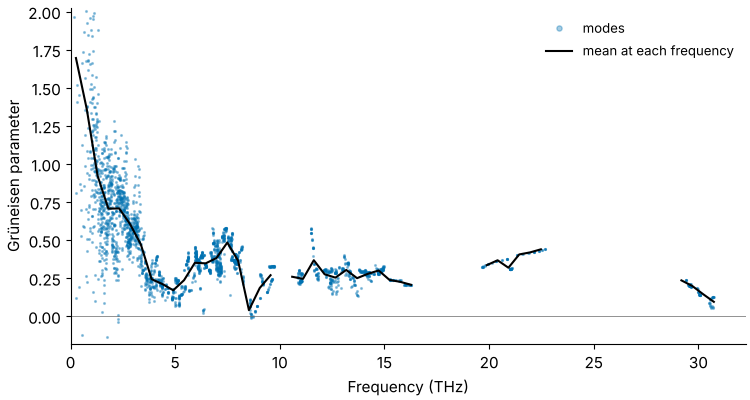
The volume Grüneisen parameters of 2,500 modes of F1-6 picked at random from the mesh, of which 16 lie outside the plot. A positive one softens as the crystal swells. Modes with a negative one hold 0.4% of the heat capacity at 300 K.

#### Expansion to first order

Warming at a fixed cell builds up a thermal pressure, positive in compression, whose slope with temperature is Σ c·γᵢ/V over the modes, where c is a mode's heat capacity. Letting the cell yield turns that into α = S·Σ c·γ/V. At 300 K, Cv = 2.6400 k per atom and V = 26.666 Å³ per atom, so Cv/V = 1.3668 MPa/K.

| Direction | γ, weighted by heat capacity | Thermal pressure's slope (MPa/K) | α (10⁻⁶/K) |
| --- | --- | --- | --- |
| xx | 0.557 | 0.761 | 17.72 |
| yy | 0.570 | 0.779 | 7.56 |
| zz | 0.413 | 0.565 | 13.51 |
| yz | 0.067 | 0.092 | −19.36 |
| xz | −0.011 | −0.015 | −4.99 |
| xy | 0.007 | 0.009 | 2.72 |

The first three add up to a volume coefficient of 38.8×10⁻⁶/K, and the shears are engineering strains. The tensor's principal values are 0.4, 16.0, 22.4×10⁻⁶/K. Zero-point motion alone swells the static cell by 0.30% in volume. The heat capacity at constant pressure adds T·V·α·C·α, which is 0.0147 k per atom at 300 K.

| T (K) | γ = αBV/Cv | α along a (10⁻⁶/K) | along b | along c | α volume | Volume over the static one (%) | Cp (J/(K mol of atoms)) |
| --- | --- | --- | --- | --- | --- | --- | --- |
| 30 | 1.062 | 8.13 | 2.44 | 1.64 | 19.56 | 0.327 | 4.689 |
| 40 | 0.911 | 10.60 | 2.99 | 1.74 | 23.67 | 0.349 | 6.618 |
| 50 | 0.814 | 12.30 | 3.43 | 1.87 | 26.49 | 0.374 | 8.283 |
| 75 | 0.673 | 14.57 | 4.37 | 2.41 | 30.75 | 0.447 | 11.642 |
| 100 | 0.597 | 15.61 | 5.12 | 3.01 | 33.20 | 0.527 | 14.181 |
| 125 | 0.550 | 16.19 | 5.71 | 3.51 | 34.80 | 0.612 | 16.130 |
| 150 | 0.520 | 16.57 | 6.17 | 3.89 | 35.93 | 0.700 | 17.642 |
| 200 | 0.483 | 17.10 | 6.79 | 4.38 | 37.38 | 0.884 | 19.770 |
| 250 | 0.462 | 17.46 | 7.17 | 4.65 | 38.25 | 1.073 | 21.143 |
| 300 | 0.450 | 17.72 | 7.40 | 4.81 | 38.79 | 1.266 | 22.072 |
| 350 | 0.441 | 17.92 | 7.56 | 4.91 | 39.16 | 1.461 | 22.729 |
| 400 | 0.435 | 18.07 | 7.66 | 4.97 | 39.42 | 1.657 | 23.210 |
| 450 | 0.431 | 18.19 | 7.74 | 5.01 | 39.60 | 1.855 | 23.574 |
| 500 | 0.428 | 18.28 | 7.79 | 5.04 | 39.74 | 2.053 | 23.857 |
| 600 | 0.423 | 18.41 | 7.87 | 5.07 | 39.93 | 2.452 | 24.264 |
| 700 | 0.420 | 18.50 | 7.91 | 5.09 | 40.05 | 2.852 | 24.541 |
| 800 | 0.418 | 18.56 | 7.95 | 5.11 | 40.12 | 3.253 | 24.744 |
| 900 | 0.417 | 18.60 | 7.97 | 5.12 | 40.18 | 3.654 | 24.900 |
| 1000 | 0.416 | 18.63 | 7.98 | 5.12 | 40.22 | 4.056 | 25.027 |

Under 30 K the mesh is too coarse for the few modes that count.

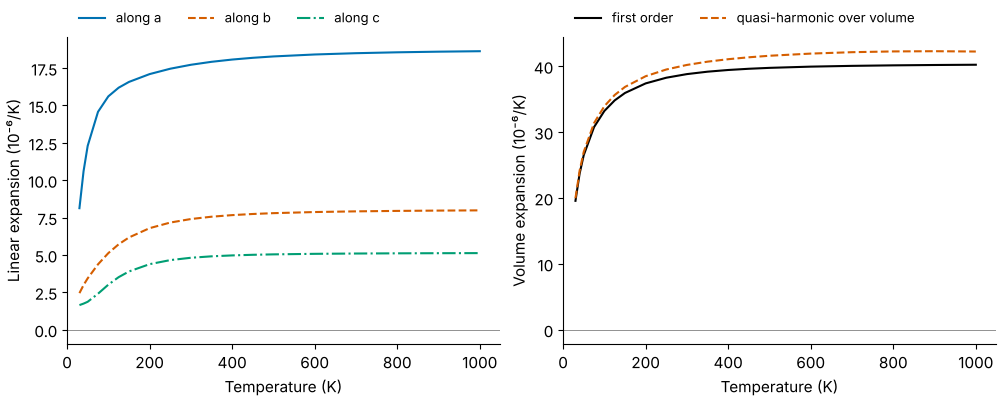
The coefficients of thermal expansion of F1-6, along the conventional cell's axes to first order (left) and of its volume (right). The quasi-harmonic curve ends where its least free energy leaves the volumes in the fit, or at 1,000 K.

#### The quasi-harmonic approximation over volume

At each of these volumes the cell's shape and the atoms were relaxed in the static potential, and the phonons were calculated again. Energies are in meV per atom, the static one being measured from the static minimum.

| Change (%) | Volume (Å³/atom) | Static energy | Static pressure (GPa) | Lowest mode (THz) | Mean (THz) | Phonons' free energy at 0 K | 300 K | 600 K | 900 K | In the fit |
| --- | --- | --- | --- | --- | --- | --- | --- | --- | --- | --- |
| −3.5 | 25.733 | 1.82 | 0.660 | 0.12 | 6.741 | 41.82 | −14.95 | −146.51 | −316.77 | yes |
| −2.0 | 26.133 | 0.56 | 0.350 | 0.12 | 6.718 | 41.67 | −15.51 | −147.60 | −318.40 | yes |
| −1.0 | 26.399 | 0.14 | 0.167 | 0.12 | 6.703 | 41.58 | −15.86 | −148.28 | −319.41 | yes |
| 0.0 | 26.666 | 0.00 | 0.000 | 0.11 | 6.690 | 41.50 | −16.19 | −148.92 | −320.36 | yes |
| 1.0 | 26.933 | 0.13 | −0.151 | 0.11 | 6.678 | 41.43 | −16.53 | −149.57 | −321.32 | yes |
| 2.0 | 27.199 | 0.49 | −0.285 | 0.11 | 6.666 | 41.35 | −16.85 | −150.20 | −322.26 | yes |
| 3.5 | 27.599 | 1.43 | −0.459 | 0.11 | 6.651 | 41.26 | −17.31 | −151.09 | −323.61 | yes |
| 5.0 | 27.999 | 2.76 | −0.600 | 0.10 | 6.637 | 41.17 | −17.74 | −151.91 | −324.82 | yes |
| 7.0 | 28.533 | 5.00 | −0.736 | 0.09 | 6.624 | 41.09 | −18.21 | −152.84 | −326.20 | yes |
| 9.5 | 29.199 | 8.26 | −0.815 | 0.07i | 6.616 | 41.04 | −18.58 | −153.54 | −327.23 | no |

Modes that are imaginary or under 0.1 THz are left out of the sums, and take their entropy with them. So the fit uses the longest run of volumes round the static one in which a real lowest mode keeps a third of its frequency, the share that is left out changes by under 0.05%, the cell relaxed, and the results lie on smooth curves.

The static energy is fitted by a third-order Birch–Murnaghan curve, which gives the calculated pressures within 0.01 GPa, and the phonons' free energy by a parabola, which misses it at 300 K by at most 0.018 meV per atom. Their sum F is least at the equilibrium volume. There B = V·∂²F/∂V², α = (∂s/∂V)/B with s the entropy, and Cp = Cv + T·V·B·α².

| T (K) | Volume (Å³/atom) | B (GPa) | α volume (10⁻⁶/K) | The same to first order | Cp (J/(K mol of atoms)) |
| --- | --- | --- | --- | --- | --- |
| 0 | 26.7429 | 15.7 | 0.0 | 0.0 | 0.000 |
| 50 | 26.7632 | 15.6 | 27.0 | 26.5 | 8.294 |
| 75 | 26.7828 | 15.5 | 31.4 | 30.8 | 11.653 |
| 100 | 26.8052 | 15.4 | 33.9 | 33.2 | 14.192 |
| 125 | 26.8283 | 15.3 | 35.6 | 34.8 | 16.139 |
| 150 | 26.8528 | 15.2 | 36.8 | 35.9 | 17.651 |
| 200 | 26.9032 | 15.0 | 38.5 | 37.4 | 19.778 |
| 250 | 26.9557 | 14.8 | 39.5 | 38.2 | 21.148 |
| 300 | 27.0096 | 14.7 | 40.2 | 38.8 | 22.074 |
| 350 | 27.0642 | 14.5 | 40.7 | 39.2 | 22.728 |
| 400 | 27.1195 | 14.3 | 41.1 | 39.4 | 23.206 |
| 450 | 27.1755 | 14.1 | 41.3 | 39.6 | 23.566 |
| 500 | 27.2322 | 14.0 | 41.6 | 39.7 | 23.845 |
| 600 | 27.3456 | 13.7 | 41.9 | 39.9 | 24.243 |
| 700 | 27.4611 | 13.4 | 42.1 | 40.0 | 24.511 |
| 800 | 27.5773 | 13.1 | 42.2 | 40.1 | 24.703 |
| 900 | 27.6942 | 12.8 | 42.3 | 40.2 | 24.846 |
| 1000 | 27.8111 | 12.5 | 42.2 | 40.2 | 24.958 |

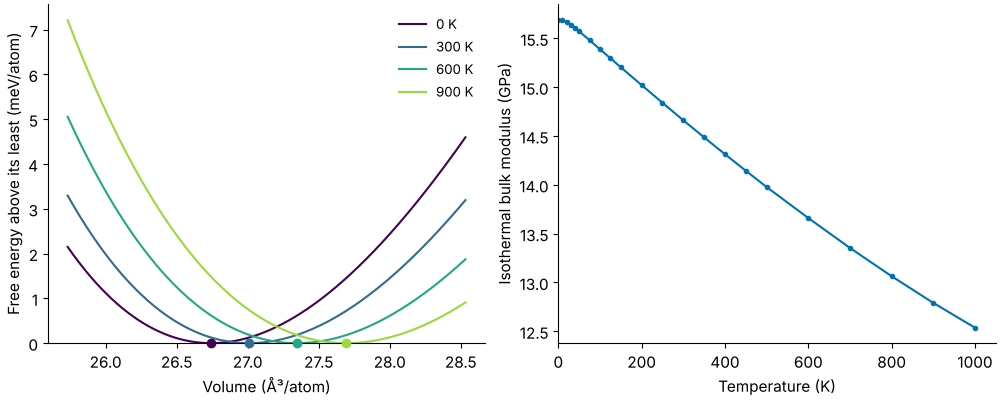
The fitted quasi-harmonic free energy of F1-6 against volume, each curve measured from its own lowest value, with a dot on each minimum that lies inside the range (left). The bulk modulus is the curvature at the minimum (right).

#### Error bars

The first-order calculation was repeated with a supercell of 675 atoms, a mesh of 12×4×4 and strains of ±1.0%. Its lowest mode is 0.12 THz. At 300 K the two runs give the following.

| Run | α along a (10⁻⁶/K) | along b | along c | α volume | γ = αBV/Cv | Static B (GPa) | Cp (J/(K mol of atoms)) | Entropy (J/(K mol of atoms)) |
| --- | --- | --- | --- | --- | --- | --- | --- | --- |
| Main | 17.72 | 7.40 | 4.81 | 38.79 | 0.45 | 15.84 | 22.07 | 33.86 |
| Repeated | 17.67 | 7.04 | 5.47 | 38.95 | 0.45 | 15.86 | 22.07 | 33.87 |

The fit over volume was repeated without an outer volume.

| Fit | B (GPa) | α volume (10⁻⁶/K) |
| --- | --- | --- |
| All volumes | 14.66 | 40.19 |
| Without the smallest | 14.77 | 40.03 |
| Without the largest | 14.58 | 40.74 |

| Value | Source | Arithmetic | Change |
| --- | --- | --- | --- |
| Volume expansion, first order (10⁻⁶/K) | supercell, mesh and strain | 38.95 − 38.79 | 0.16 |
| Volume expansion, first order (10⁻⁶/K) | the two theories | 40.19 − 38.79 | 1.40 |
| Volume expansion, quasi-harmonic over volume (10⁻⁶/K) | the two theories | 38.79 − 40.19 | −1.40 |
| Volume expansion, quasi-harmonic over volume (10⁻⁶/K) | the fit's range | 40.74 − 40.19 | 0.55 |
| Grüneisen parameter, αBV/Cv | supercell, mesh and strain | 0.45 − 0.45 | 0.00 |
| Grüneisen parameter, αBV/Cv | the two theories | 1.40 × 0.0116, which is BV/Cv in 10⁶ K | 0.02 |
| Cp (J/(K mol of atoms)) | supercell, mesh and strain | 22.07 − 22.07 | 0.00 |
| Cp (J/(K mol of atoms)) | the expansion's bar | 2 × 1.41/38.79 × 0.12, which is Cp − Cv | 0.01 |
| Vibrational entropy (J/(K mol of atoms)) | supercell, mesh and strain | 33.87 − 33.86 | 0.01 |
| Static bulk modulus (GPa) | supercell, mesh and strain | 15.86 − 15.84 | 0.02 |
| Bulk modulus, quasi-harmonic over volume (GPa) | the fit's range | 14.77 − 14.66 | 0.11 |

A value's bar is the root of the sum of the squares of its changes, and at least one in the last place that is printed.

### The polymorph's values

| At 300 K | Value | Error bar | The bar covers |
| --- | --- | --- | --- |
| Volume expansion, first order (10⁻⁶/K) | 38.8 | ±1.4 | supercell, mesh and strain; the two theories |
| Volume expansion, quasi-harmonic over volume (10⁻⁶/K) | 40.2 | ±1.5 | the two theories; the fit's range |
| Grüneisen parameter, αBV/Cv | 0.45 | ±0.02 | supercell, mesh and strain; the two theories |
| Cp (J/(K mol of atoms)) | 22.07 | ±0.01 | supercell, mesh and strain; the expansion's bar |
| Vibrational entropy (J/(K mol of atoms)) | 33.86 | ±0.01 | supercell, mesh and strain |
| Static bulk modulus (GPa) | 15.8 | ±0.1 | supercell, mesh and strain |
| Bulk modulus, quasi-harmonic over volume (GPa) | 14.7 | ±0.1 | the fit's range |
| Cp (J/(g K)) | 0.316 | ±0.001 | supercell, mesh and strain; the expansion's bar |
| Debye temperature of the hot limit, from the mean square frequency (K) | 550 | not calculated | nothing |

The linear expansion of F1-6 at 300 K, to first order and in 10⁻⁶/K, is:

| Run | Along a | Along b | Along c | Least principal value | Middle | Greatest |
| --- | --- | --- | --- | --- | --- | --- |
| Main | 17.7 | 7.4 | 4.8 | 0.4 | 16.0 | 22.4 |
| Repeated with other settings | 17.7 | 7.0 | 5.5 | 0.7 | 16.0 | 22.3 |

No bar covers anharmonicity beyond the quasi-harmonic level or the functional's error. No separate long-range electric term is added to the phonons, so the splitting of longitudinal from transverse optical modes is missing at Γ and rough near it. Values above room temperature assume that the phase survives.

## Thermal conductivity of the lattice of polymorph F1-6

The phonons here are calculated in the learned interatomic potential that was used for the structure search.

Phonons carry heat in two ways. Each mode travels as a particle until it is scattered, which gives κ = Σ c·v·v·τ/V from its heat capacity c, group velocity v and lifetime τ. Where branches lie closer together than their widths, heat also passes between them like a wave. That second part, the coherence, comes from the terms of the Green–Kubo formula that join two different branches at one wave vector, each weighted by a Lorentzian of their difference in frequency with the sum of their widths. It is negligible in simple crystals, but its share grows with temperature, and it can dominate in large or soft cells. Both need the modes' widths, and so the cubic part of the energy.

### Polymorph F1-6

The structure (45 atoms in the primitive cell) is at rest in the potential, and its harmonic constants come from a supercell of 1665 atoms.

#### How anharmonic it is

Six supercells were drawn at each temperature from the harmonic phonons' own distribution of displacements, with zero-point motion and without modes under 0.3 THz. The measure is the rms of the force that the harmonic constants miss, over the rms of the whole force. The test's supercell is smaller than the phonons', and has harmonic constants of its own. Perturbation theory is taken here to be rough where that passes 0.4.

| T (K) | All atoms | O | Si | Se | Sn |
| --- | --- | --- | --- | --- | --- |
| 100 | 0.170 | 0.190 | 0.178 | 0.152 | 0.127 |
| 300 | 0.207 | 0.222 | 0.204 | 0.200 | 0.213 |
| 600 | 0.271 | 0.284 | 0.264 | 0.265 | 0.289 |

#### Third-order force constants

Each atom of the primitive cell was moved by ±0.03 Å along each axis, together with each atom within 6.38 Å of it, in a supercell of 135 atoms. That took 66,924 supercells. From the force F on a third atom, Φ = −[F(+,+) − F(+,−) − F(−,+) + F(−,−)]/(4h²), where h is the step. The constants were kept for the 38,943 ordered sets of three atoms, the first in the primitive cell, that all lie within that range of one another. They should not depend on the order of the three, and averaging over the orders changed them by 0.35%. They should also sum to zero over any one atom, since moving the whole crystal costs nothing. The cut-off breaks that rule slightly, and restoring it changed them by 0.40%.

#### Widths

A mode decays into two others, or merges with one, at a rate given by the golden rule, and its width is that rate over 2π. The sum runs over a mesh of 90 wave vectors, of which 46 are distinct, with tetrahedra for the conservation of energy. Natural isotopes add a width that doesn't depend on temperature. Widths here are full widths in THz, and a lifetime is τ = 1/(2π × width). These are the optical modes at Γ. The rule fails for a mode that is wider than its frequency, and overstates the isotopes' width in a flat branch. No separate long-range electric term is added to the phonons, so the splitting of longitudinal from transverse optical modes is missing at Γ and rough near it.

| Mode | THz | Width at 100 K | 300 K | 600 K | From isotopes | Lifetime at 300 K (ps) |
| --- | --- | --- | --- | --- | --- | --- |
| 4 | 0.72 | 0.0024 | 0.0077 | 0.0154 | 0.0000 | 20.7 |
| 5 | 0.80 | 0.0030 | 0.0096 | 0.0194 | 0.0000 | 16.5 |
| 6 | 0.84 | 0.0029 | 0.0092 | 0.0185 | 0.0001 | 17.2 |
| 7 | 0.91 | 0.0041 | 0.0131 | 0.0265 | 0.0001 | 12.1 |
| 8 | 0.92 | 0.0029 | 0.0092 | 0.0186 | 0.0001 | 17.1 |
| 9 | 0.98 | 0.0038 | 0.0121 | 0.0244 | 0.0001 | 13.0 |
| 10 | 1.02 | 0.0029 | 0.0091 | 0.0182 | 0.0001 | 17.4 |
| 11 | 1.08 | 0.0027 | 0.0086 | 0.0173 | 0.0001 | 18.4 |
| 12 | 1.14 | 0.0033 | 0.0107 | 0.0217 | 0.0002 | 14.6 |
| 13 | 1.19 | 0.0047 | 0.0147 | 0.0296 | 0.0002 | 10.7 |
| 14 | 1.20 | 0.0040 | 0.0125 | 0.0251 | 0.0001 | 12.6 |
| 15 | 1.27 | 0.0038 | 0.0121 | 0.0244 | 0.0002 | 13.0 |
| 16 | 1.38 | 0.0054 | 0.0174 | 0.0351 | 0.0002 | 9.05 |
| 17 | 1.46 | 0.0042 | 0.0151 | 0.0310 | 0.0005 | 10.2 |
| 18 | 1.49 | 0.0037 | 0.0123 | 0.0250 | 0.0005 | 12.4 |
| 19 | 1.59 | 0.0043 | 0.0152 | 0.0311 | 0.0004 | 10.2 |
| 20 | 1.73 | 0.0048 | 0.0165 | 0.0335 | 0.0034 | 8.03 |
| 21 | 1.83 | 0.0046 | 0.0148 | 0.0298 | 0.0004 | 10.5 |
| 22 | 1.87 | 0.0048 | 0.0159 | 0.0322 | 0.0008 | 9.51 |
| 23 | 1.93 | 0.0037 | 0.0118 | 0.0239 | 0.0009 | 12.5 |
| 24 | 1.98 | 0.0044 | 0.0141 | 0.0286 | 0.0014 | 10.3 |
| 25 | 2.04 | 0.0042 | 0.0139 | 0.0282 | 0.0023 | 9.83 |
| 26 | 2.07 | 0.0044 | 0.0142 | 0.0287 | 0.0011 | 10.4 |
| 27 | 2.10 | 0.0041 | 0.0143 | 0.0296 | 0.0030 | 9.18 |
| 28 | 2.18 | 0.0043 | 0.0139 | 0.0280 | 0.0025 | 9.75 |
| 29 | 2.28 | 0.0032 | 0.0107 | 0.0217 | 0.0045 | 10.4 |
| 30 | 2.30 | 0.0052 | 0.0161 | 0.0323 | 0.0017 | 8.94 |
| 31 | 2.35 | 0.0065 | 0.0208 | 0.0419 | 0.0011 | 7.29 |
| 32 | 2.44 | 0.0133 | 0.0434 | 0.0880 | 0.0024 | 3.47 |
| 33 | 2.46 | 0.0057 | 0.0188 | 0.0381 | 0.0019 | 7.69 |
| 34 | 2.48 | 0.0067 | 0.0217 | 0.0439 | 0.0008 | 7.08 |
| 35 | 2.51 | 0.0073 | 0.0226 | 0.0455 | 0.0011 | 6.72 |
| 36 | 2.55 | 0.0087 | 0.0270 | 0.0543 | 0.0010 | 5.69 |
| 37 | 2.59 | 0.0081 | 0.0252 | 0.0506 | 0.0019 | 5.87 |
| 38 | 2.61 | 0.0092 | 0.0284 | 0.0570 | 0.0035 | 4.99 |
| 39 | 2.65 | 0.0105 | 0.0318 | 0.0638 | 0.0028 | 4.60 |
| 40 | 2.67 | 0.0091 | 0.0279 | 0.0560 | 0.0045 | 4.91 |
| 41 | 2.71 | 0.0065 | 0.0204 | 0.0412 | 0.0025 | 6.94 |
| 42 | 2.73 | 0.0093 | 0.0290 | 0.0584 | 0.0029 | 4.99 |
| 43 | 2.80 | 0.0071 | 0.0222 | 0.0448 | 0.0024 | 6.45 |
| 44 | 2.83 | 0.0069 | 0.0219 | 0.0441 | 0.0027 | 6.48 |
| 45 | 2.85 | 0.0088 | 0.0332 | 0.0692 | 0.0025 | 4.46 |
| 46 | 2.91 | 0.0091 | 0.0355 | 0.0745 | 0.0013 | 4.33 |
| 47 | 2.97 | 0.0099 | 0.0312 | 0.0628 | 0.0020 | 4.81 |
| 48 | 3.11 | 0.0117 | 0.0360 | 0.0723 | 0.0039 | 3.99 |
| 49 | 3.16 | 0.0112 | 0.0340 | 0.0682 | 0.0135 | 3.35 |
| 50 | 3.25 | 0.0110 | 0.0404 | 0.0838 | 0.0063 | 3.41 |
| 51 | 3.29 | 0.0109 | 0.0338 | 0.0680 | 0.0018 | 4.47 |
| 52 | 3.30 | 0.0124 | 0.0386 | 0.0777 | 0.0000 | 4.13 |
| 53 | 3.39 | 0.0095 | 0.0282 | 0.0565 | 0.0038 | 4.96 |
| 54 | 3.49 | 0.0117 | 0.0351 | 0.0703 | 0.0087 | 3.63 |
| 55 | 3.62 | 0.0073 | 0.0233 | 0.0474 | 0.0258 | 3.24 |
| 56 | 3.73 | 0.0070 | 0.0244 | 0.0502 | 0.0005 | 6.39 |
| 57 | 3.79 | 0.0082 | 0.0266 | 0.0540 | 0.0037 | 5.26 |
| 58 | 3.86 | 0.0083 | 0.0310 | 0.0647 | 0.0011 | 4.96 |
| 59 | 3.94 | 0.0062 | 0.0196 | 0.0395 | 0.0000 | 8.13 |
| 60 | 3.99 | 0.0082 | 0.0251 | 0.0505 | 0.0106 | 4.46 |
| 61 | 4.05 | 0.0099 | 0.0361 | 0.0758 | 0.0024 | 4.13 |
| 62 | 4.34 | 0.0092 | 0.0293 | 0.0595 | 0.0006 | 5.33 |
| 63 | 4.38 | 0.0092 | 0.0283 | 0.0573 | 0.0109 | 4.05 |
| 64 | 4.52 | 0.0116 | 0.0372 | 0.0757 | 0.0005 | 4.23 |
| 65 | 4.83 | 0.0101 | 0.0329 | 0.0670 | 0.0000 | 4.83 |
| 66 | 5.11 | 0.0092 | 0.0289 | 0.0586 | 0.0034 | 4.93 |
| 67 | 5.16 | 0.0103 | 0.0359 | 0.0758 | 0.0042 | 3.97 |
| 68 | 5.20 | 0.0105 | 0.0356 | 0.0731 | 0.1810 | 0.735 |
| 69 | 5.48 | 0.0103 | 0.0328 | 0.0667 | 0.0004 | 4.80 |
| 70 | 5.59 | 0.0110 | 0.0353 | 0.0714 | 0.0045 | 4.00 |
| 71 | 5.60 | 0.0104 | 0.0325 | 0.0655 | 0.0330 | 2.43 |
| 72 | 5.94 | 0.0143 | 0.0445 | 0.0896 | 0.0726 | 1.36 |
| 73 | 5.96 | 0.0119 | 0.0367 | 0.0740 | 0.1618 | 0.802 |
| 74 | 6.01 | 0.0131 | 0.0402 | 0.0812 | 0.0428 | 1.92 |
| 75 | 6.07 | 0.0104 | 0.0326 | 0.0665 | 0.0176 | 3.17 |
| 76 | 6.09 | 0.0130 | 0.0399 | 0.0805 | 0.0915 | 1.21 |
| 77 | 6.15 | 0.0097 | 0.0369 | 0.0774 | 0.0404 | 2.06 |
| 78 | 6.19 | 0.0202 | 0.0686 | 0.1392 | 0.0002 | 2.31 |
| 79 | 6.27 | 0.0185 | 0.0622 | 0.1261 | 0.0320 | 1.69 |
| 80 | 6.49 | 0.0062 | 0.0214 | 0.0443 | 0.0800 | 1.57 |
| 81 | 6.64 | 0.0136 | 0.0573 | 0.1218 | 0.1317 | 0.842 |
| 82 | 6.68 | 0.0090 | 0.0292 | 0.0593 | 0.0053 | 4.61 |
| 83 | 6.76 | 0.0138 | 0.0413 | 0.0832 | 0.0057 | 3.39 |
| 84 | 6.79 | 0.0149 | 0.0469 | 0.0960 | 0.0044 | 3.10 |
| 85 | 6.98 | 0.0155 | 0.0511 | 0.1043 | 0.0734 | 1.28 |
| 86 | 7.02 | 0.0139 | 0.0633 | 0.1345 | 0.0275 | 1.75 |
| 87 | 7.04 | 0.0089 | 0.0321 | 0.0671 | 0.0100 | 3.78 |
| 88 | 7.13 | 0.0101 | 0.0323 | 0.0659 | 0.0357 | 2.34 |
| 89 | 7.15 | 0.0107 | 0.0382 | 0.0792 | 0.0278 | 2.41 |
| 90 | 7.16 | 0.0134 | 0.0580 | 0.1228 | the rule fails | none |
| 91 | 7.18 | 0.0178 | 0.0709 | 0.1489 | 0.0068 | 2.05 |
| 92 | 7.25 | 0.0118 | 0.0345 | 0.0694 | 0.0245 | 2.70 |
| 93 | 7.41 | 0.0123 | 0.0477 | 0.1008 | 0.2287 | 0.576 |
| 94 | 7.63 | 0.0128 | 0.0361 | 0.0722 | 0.1171 | 1.04 |
| 95 | 7.67 | 0.0168 | 0.0487 | 0.0981 | 0.0084 | 2.79 |
| 96 | 7.81 | 0.0084 | 0.0245 | 0.0494 | 0.0364 | 2.61 |
| 97 | 7.90 | 0.0163 | 0.0475 | 0.0957 | 0.0688 | 1.37 |
| 98 | 7.94 | 0.0340 | 0.0895 | 0.1766 | 0.1342 | 0.712 |
| 99 | 8.00 | 0.0241 | 0.0626 | 0.1233 | 0.0741 | 1.16 |
| 100 | 8.18 | 0.0163 | 0.0475 | 0.0957 | 0.0477 | 1.67 |
| 101 | 8.22 | 0.0120 | 0.0399 | 0.0870 | 0.0044 | 3.59 |
| 102 | 8.58 | 0.0258 | 0.0969 | 0.2069 | 0.0268 | 1.29 |
| 103 | 8.61 | 0.0165 | 0.0675 | 0.1504 | 0.0270 | 1.68 |
| 104 | 9.05 | 0.0073 | 0.0249 | 0.0512 | 0.0040 | 5.51 |
| 105 | 9.49 | 0.0097 | 0.0307 | 0.0624 | 0.0000 | 5.19 |
| 106 | 9.63 | 0.0125 | 0.0380 | 0.0771 | 0.0446 | 1.93 |
| 107 | 10.84 | 0.0386 | 0.1074 | 0.2159 | 0.0000 | 1.48 |
| 108 | 10.85 | 0.0500 | 0.1610 | 0.3285 | 0.0836 | 0.651 |
| 109 | 10.92 | 0.0802 | 0.1948 | 0.3814 | 0.1102 | 0.522 |
| 110 | 11.49 | 0.0722 | 0.1779 | 0.3542 | 0.0049 | 0.871 |
| 111 | 11.73 | 0.0250 | 0.0782 | 0.1593 | 0.0085 | 1.83 |
| 112 | 12.15 | 0.0323 | 0.0902 | 0.1795 | 0.0118 | 1.56 |
| 113 | 12.44 | 0.1791 | 2.8121 | 7.2240 | 0.0157 | 0.0563 |
| 114 | 12.62 | 0.0204 | 0.0586 | 0.1180 | 0.0604 | 1.34 |
| 115 | 12.66 | 0.0360 | 0.0931 | 0.1871 | 0.0525 | 1.09 |
| 116 | 12.82 | 0.0337 | 0.0876 | 0.1727 | 0.0162 | 1.53 |
| 117 | 12.88 | 0.0320 | 0.0842 | 0.1663 | 0.0083 | 1.72 |
| 118 | 13.08 | 0.0180 | 0.0418 | 0.0813 | 0.0025 | 3.59 |
| 119 | 13.25 | 0.0261 | 0.0725 | 0.1445 | 0.0084 | 1.97 |
| 120 | 13.68 | 0.0201 | 0.0663 | 0.1430 | 0.0257 | 1.73 |
| 121 | 13.87 | 0.0245 | 0.0611 | 0.1229 | 0.0426 | 1.54 |
| 122 | 14.00 | 0.0368 | 0.0866 | 0.1752 | 0.0062 | 1.72 |
| 123 | 14.34 | 0.0314 | 0.0773 | 0.1553 | 0.0583 | 1.17 |
| 124 | 14.50 | 0.0321 | 0.0756 | 0.1494 | 0.0055 | 1.96 |
| 125 | 14.55 | 0.0343 | 0.0793 | 0.1555 | 0.0000 | 2.01 |
| 126 | 14.69 | 0.0633 | 0.1256 | 0.2372 | 0.1771 | 0.526 |
| 127 | 14.91 | 0.0477 | 0.1002 | 0.1904 | 0.3214 | 0.377 |
| 128 | 15.75 | 0.0470 | 0.1027 | 0.2008 | 0.0595 | 0.982 |
| 129 | 16.22 | 0.0152 | 0.0372 | 0.0758 | 0.0864 | 1.29 |
| 130 | 19.65 | 0.0199 | 0.0520 | 0.1038 | 0.0960 | 1.08 |
| 131 | 21.07 | 0.1337 | 0.2238 | 0.4182 | the rule fails | none |
| 132 | 22.71 | 0.1938 | 0.3370 | 0.6264 | 0.1338 | 0.338 |
| 133 | 29.38 | 0.1262 | 0.2768 | 0.5275 | 0.0064 | 0.562 |
| 134 | 29.47 | 0.1463 | 0.1781 | 0.2794 | 0.0189 | 0.808 |
| 135 | 30.62 | 0.0778 | 0.1896 | 0.3632 | 0.0592 | 0.640 |

Over the whole mesh at 300 K, with the branches numbered by frequency and the means weighted by heat capacity:

| Branch | Mean THz | Heat capacity (kJ/(m³ K)) | Mean speed (km/s) | Mean width (THz) | Particle conductivity (mW/(m K)) |
| --- | --- | --- | --- | --- | --- |
| 1 | 0.67 | 11.4 | 0.956 | 0.0088 | 123.6 |
| 2 | 0.76 | 11.4 | 0.976 | 0.0092 | 160.5 |
| 3 | 0.83 | 11.4 | 0.846 | 0.0102 | 84.7 |
| 4 | 0.90 | 11.5 | 0.845 | 0.0105 | 76.1 |
| 5 | 0.96 | 11.5 | 0.782 | 0.0109 | 56.9 |
| 6 | 1.02 | 11.5 | 0.760 | 0.0119 | 45.7 |
| 7 | 1.08 | 11.5 | 0.622 | 0.0122 | 26.9 |
| 8 | 1.14 | 11.5 | 0.667 | 0.0129 | 35.5 |
| 9 | 1.19 | 11.5 | 0.697 | 0.0127 | 36.5 |
| 10 | 1.24 | 11.5 | 0.761 | 0.0128 | 63.8 |
| 11 | 1.28 | 11.5 | 0.533 | 0.0131 | 19.2 |
| 12 | 1.33 | 11.5 | 0.595 | 0.0136 | 23.7 |
| 13 | 1.39 | 11.5 | 0.546 | 0.0143 | 18.7 |
| 14 | 1.44 | 11.5 | 0.465 | 0.0146 | 13.3 |
| 15 | 1.49 | 11.5 | 0.394 | 0.0149 | 9.7 |
| 16 | 1.55 | 11.4 | 0.573 | 0.0150 | 48.0 |
| 17 | 1.61 | 11.4 | 0.363 | 0.0161 | 8.8 |
| 18 | 1.65 | 11.4 | 0.320 | 0.0168 | 7.0 |
| 19 | 1.70 | 11.4 | 0.298 | 0.0170 | 4.8 |
| 20 | 1.76 | 11.4 | 0.371 | 0.0171 | 22.3 |
| 21 | 1.80 | 11.4 | 0.274 | 0.0167 | 5.1 |
| 22 | 1.86 | 11.4 | 0.198 | 0.0182 | 2.1 |
| 23 | 1.91 | 11.4 | 0.205 | 0.0181 | 2.0 |
| 24 | 1.96 | 11.4 | 0.209 | 0.0187 | 1.8 |
| 25 | 2.01 | 11.4 | 0.163 | 0.0191 | 1.1 |
| 26 | 2.07 | 11.4 | 0.185 | 0.0188 | 1.4 |
| 27 | 2.11 | 11.4 | 0.175 | 0.0202 | 1.3 |
| 28 | 2.15 | 11.4 | 0.267 | 0.0207 | 3.5 |
| 29 | 2.20 | 11.4 | 0.245 | 0.0210 | 2.7 |
| 30 | 2.24 | 11.4 | 0.256 | 0.0225 | 2.3 |
| 31 | 2.28 | 11.4 | 0.237 | 0.0238 | 1.8 |
| 32 | 2.32 | 11.4 | 0.260 | 0.0274 | 1.8 |
| 33 | 2.35 | 11.4 | 0.234 | 0.0233 | 1.9 |
| 34 | 2.38 | 11.4 | 0.276 | 0.0234 | 2.5 |
| 35 | 2.44 | 11.4 | 0.268 | 0.0256 | 2.1 |
| 36 | 2.48 | 11.4 | 0.268 | 0.0262 | 2.2 |
| 37 | 2.54 | 11.3 | 0.206 | 0.0276 | 1.2 |
| 38 | 2.58 | 11.3 | 0.265 | 0.0275 | 2.2 |
| 39 | 2.63 | 11.3 | 0.340 | 0.0270 | 3.2 |
| 40 | 2.68 | 11.3 | 0.299 | 0.0271 | 2.8 |
| 41 | 2.72 | 11.3 | 0.240 | 0.0265 | 1.7 |
| 42 | 2.76 | 11.3 | 0.230 | 0.0260 | 1.6 |
| 43 | 2.81 | 11.3 | 0.340 | 0.0266 | 3.2 |
| 44 | 2.86 | 11.3 | 0.287 | 0.0273 | 2.8 |
| 45 | 2.93 | 11.3 | 0.327 | 0.0289 | 3.2 |
| 46 | 2.98 | 11.3 | 0.268 | 0.0302 | 1.8 |
| 47 | 3.04 | 11.3 | 0.250 | 0.0308 | 1.6 |
| 48 | 3.11 | 11.3 | 0.305 | 0.0339 | 2.4 |
| 49 | 3.16 | 11.3 | 0.141 | 0.0383 | 0.5 |
| 50 | 3.23 | 11.3 | 0.211 | 0.0352 | 1.0 |
| 51 | 3.27 | 11.2 | 0.164 | 0.0338 | 0.6 |
| 52 | 3.34 | 11.2 | 0.325 | 0.0327 | 2.4 |
| 53 | 3.41 | 11.2 | 0.226 | 0.0318 | 1.6 |
| 54 | 3.53 | 11.2 | 0.232 | 0.0375 | 1.9 |
| 55 | 3.64 | 11.2 | 0.274 | 0.0319 | 2.6 |
| 56 | 3.75 | 11.2 | 0.225 | 0.0335 | 1.5 |
| 57 | 3.83 | 11.2 | 0.184 | 0.0391 | 0.7 |
| 58 | 3.88 | 11.1 | 0.182 | 0.0444 | 0.6 |
| 59 | 4.02 | 11.1 | 0.234 | 0.0434 | 1.0 |
| 60 | 4.08 | 11.1 | 0.200 | 0.0360 | 0.8 |
| 61 | 4.18 | 11.1 | 0.204 | 0.0464 | 1.6 |
| 62 | 4.29 | 11.1 | 0.204 | 0.0364 | 1.0 |
| 63 | 4.37 | 11.0 | 0.080 | 0.0446 | 0.2 |
| 64 | 4.54 | 11.0 | 0.352 | 0.0353 | 3.1 |
| 65 | 4.88 | 10.9 | 0.098 | 0.0593 | 0.2 |
| 66 | 5.03 | 10.9 | 0.134 | 0.0797 | 0.4 |
| 67 | 5.15 | 10.9 | 0.289 | 0.0848 | 2.8 |
| 68 | 5.23 | 10.9 | 0.125 | 0.0889 | 0.4 |
| 69 | 5.40 | 10.8 | 0.231 | 0.0455 | 0.9 |
| 70 | 5.57 | 10.8 | 0.077 | 0.0837 | 0.1 |
| 71 | 5.66 | 10.8 | 0.205 | 0.0681 | 1.4 |
| 72 | 5.92 | 10.7 | 0.290 | 0.1190 | 2.2 |
| 73 | 5.97 | 10.7 | 0.050 | 0.1170 | 0.0 |
| 74 | 6.02 | 10.7 | 0.064 | 0.1110 | 0.0 |
| 75 | 6.09 | 10.6 | 0.084 | 0.0869 | 0.1 |
| 76 | 6.12 | 10.6 | 0.105 | 0.0748 | 0.1 |
| 77 | 6.17 | 10.6 | 0.178 | 0.0661 | 0.8 |
| 78 | 6.25 | 10.6 | 0.083 | 0.1219 | 0.0 |
| 79 | 6.33 | 10.6 | 0.100 | 0.1107 | 0.1 |
| 80 | 6.45 | 10.5 | 0.092 | 0.0647 | 0.1 |
| 81 | 6.64 | 10.5 | 0.047 | 0.1725 | 0.0 |
| 82 | 6.74 | 10.5 | 0.073 | 0.1287 | 0.1 |
| 83 | 6.82 | 10.4 | 0.109 | 0.0903 | 0.2 |
| 84 | 6.88 | 10.4 | 0.133 | 0.0814 | 0.2 |
| 85 | 6.97 | 10.4 | 0.063 | 0.1016 | 0.0 |
| 86 | 7.00 | 10.4 | 0.101 | 0.0698 | 0.1 |
| 87 | 7.06 | 10.4 | 0.080 | 0.1028 | 0.1 |
| 88 | 7.10 | 10.3 | 0.076 | 0.0787 | 0.1 |
| 89 | 7.14 | 10.3 | 0.060 | 0.0879 | 0.0 |
| 90 | 7.16 | 10.3 | 0.033 | the rule fails | 0.0 |
| 91 | 7.23 | 10.3 | 0.052 | 0.1536 | 0.0 |
| 92 | 7.31 | 10.3 | 0.180 | 0.1016 | 0.8 |
| 93 | 7.38 | 10.3 | 0.108 | 0.1850 | 0.1 |
| 94 | 7.53 | 10.2 | 0.458 | 0.1017 | 6.1 |
| 95 | 7.63 | 10.2 | 0.054 | 0.2035 | 0.0 |
| 96 | 7.73 | 10.1 | 0.190 | 0.0879 | 0.5 |
| 97 | 7.82 | 10.1 | 0.316 | 0.1686 | 2.6 |
| 98 | 7.88 | 10.1 | 0.172 | 0.1788 | 0.3 |
| 99 | 7.93 | 10.1 | 0.132 | 0.1524 | 0.1 |
| 100 | 8.05 | 10.0 | 0.193 | 0.1225 | 0.5 |
| 101 | 8.11 | 10.0 | 0.311 | 0.0640 | 1.8 |
| 102 | 8.58 | 9.9 | 0.065 | 0.1424 | 0.0 |
| 103 | 8.79 | 9.8 | 0.425 | 0.0697 | 2.7 |
| 104 | 9.13 | 9.7 | 0.139 | 0.0791 | 0.2 |
| 105 | 9.50 | 9.5 | 0.225 | 0.0493 | 0.6 |
| 106 | 9.65 | 9.5 | 0.185 | 0.0659 | 0.4 |
| 107 | 10.93 | 9.0 | 0.159 | 0.2010 | 0.1 |
| 108 | 10.99 | 9.0 | 0.198 | 0.2874 | 0.1 |
| 109 | 11.01 | 8.9 | 0.151 | 0.2493 | 0.1 |
| 110 | 11.55 | 8.7 | 0.145 | 0.1484 | 0.1 |
| 111 | 11.79 | 8.6 | 0.181 | 0.1896 | 0.1 |
| 112 | 12.18 | 8.5 | 0.310 | 0.1520 | 0.4 |
| 113 | 12.32 | 8.4 | 0.367 | 0.2565 | 0.7 |
| 114 | 12.49 | 8.3 | 0.313 | 0.1936 | 0.9 |
| 115 | 12.58 | 8.3 | 0.350 | 0.2899 | 0.9 |
| 116 | 12.73 | 8.2 | 0.248 | 0.2618 | 0.9 |
| 117 | 13.01 | 8.1 | 0.289 | 0.2922 | 0.9 |
| 118 | 13.21 | 8.0 | 0.227 | 0.1571 | 0.5 |
| 119 | 13.36 | 8.0 | 0.528 | 0.1149 | 3.3 |
| 120 | 13.53 | 7.9 | 0.355 | 0.1150 | 0.7 |
| 121 | 13.88 | 7.7 | 0.309 | 0.1332 | 0.4 |
| 122 | 14.06 | 7.7 | 0.203 | 0.2688 | 0.1 |
| 123 | 14.21 | 7.6 | 0.248 | 0.1496 | 0.3 |
| 124 | 14.34 | 7.6 | 0.266 | 0.1397 | 0.3 |
| 125 | 14.65 | 7.4 | 0.254 | 0.1806 | 0.2 |
| 126 | 14.77 | 7.4 | 0.205 | 0.3108 | 0.2 |
| 127 | 14.92 | 7.3 | 0.161 | 0.3631 | 0.1 |
| 128 | 15.48 | 7.1 | 0.501 | 0.1673 | 1.0 |
| 129 | 16.11 | 6.8 | 0.341 | 0.1496 | 0.4 |
| 130 | 20.11 | 5.2 | 1.068 | 0.1968 | 2.2 |
| 131 | 21.04 | 4.8 | 0.070 | the rule fails | 0.0 |
| 132 | 22.14 | 4.4 | 1.253 | 0.3370 | 1.9 |
| 133 | 29.59 | 2.3 | 0.259 | 0.4718 | 0.1 |
| 134 | 29.88 | 2.2 | 0.581 | 0.3328 | 0.2 |
| 135 | 30.64 | 2.1 | 0.600 | 0.2982 | 0.2 |

The heat capacity comes to 1.37 MJ/(m³ K), and the last column to 1.01 W/(m K). The mean mode moves at 0.28 km/s and has a width of 0.085 THz, against a mean spacing between branches of 30.99/135 = 0.23 THz. Weighted by the particle conductivity, the median speed is 1.24 km/s, the median lifetime 19 ps and the median mean free path 24 nm.

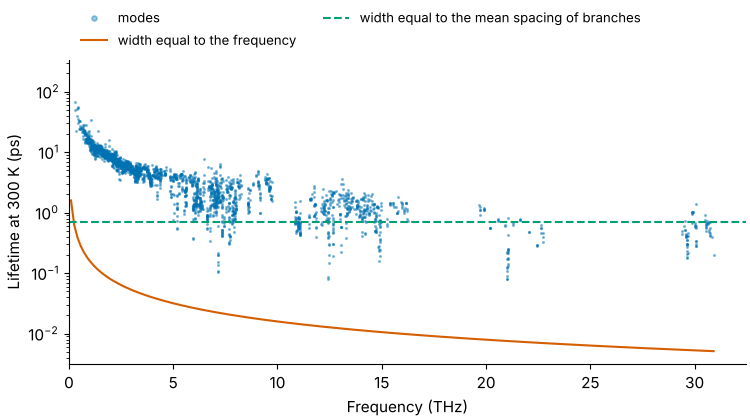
The lifetimes at 300 K of 2,500 modes of F1-6, picked at random from the mesh's distinct wave vectors. Modes below the dashed line overlap their neighbours, as do some above it where branches crowd. Below the solid line a mode would hardly oscillate, and none of those drawn lies there. The short lifetimes in flat branches from 7.2 THz up are probably artefacts of the rule for isotopes, which fails there.

#### The conductivity

Conductivities are in W/(m K). x, y and z are the Cartesian axes in which the conventional cell's unit vectors are a = (−1.000, 0.000, 0.001), b = (0.141, −0.990, 0.001), c = (0.104, 0.421, 0.901).

| T (K) | xx | yy | zz | yz | xz | xy | Mean as particles | Mean between branches | Mean in total | Width ÷ frequency, capped at 100%, mean by heat capacity |
| --- | --- | --- | --- | --- | --- | --- | --- | --- | --- | --- |
| 50 | 7.837 | 7.395 | 3.013 | 2.895 | −0.128 | −0.367 | 6.050 | 0.031 | 6.081 | 0.1% |
| 100 | 3.931 | 3.705 | 1.452 | 1.453 | −0.051 | −0.144 | 2.959 | 0.071 | 3.029 | 0.3% |
| 150 | 2.724 | 2.549 | 0.984 | 0.997 | −0.033 | −0.090 | 1.985 | 0.100 | 2.085 | 0.4% |
| 200 | 2.126 | 1.990 | 0.759 | 0.776 | −0.025 | −0.066 | 1.501 | 0.124 | 1.625 | 0.5% |
| 300 | 1.525 | 1.451 | 0.542 | 0.563 | −0.017 | −0.043 | 1.014 | 0.159 | 1.173 | 0.8% |
| 400 | 1.221 | 1.193 | 0.438 | 0.460 | −0.013 | −0.032 | 0.768 | 0.183 | 0.951 | 1.1% |
| 500 | 1.036 | 1.045 | 0.378 | 0.401 | −0.011 | −0.025 | 0.618 | 0.202 | 0.820 | 1.4% |
| 600 | 0.912 | 0.950 | 0.340 | 0.362 | −0.009 | −0.020 | 0.517 | 0.217 | 0.734 | 1.7% |
| 750 | 0.787 | 0.859 | 0.303 | 0.325 | −0.008 | −0.015 | 0.415 | 0.234 | 0.650 | 2.1% |
| 900 | 0.704 | 0.800 | 0.280 | 0.300 | −0.006 | −0.012 | 0.347 | 0.248 | 0.595 | 2.5% |

At 300 K the principal values are 0.273, 1.51 and 1.73, and the terms between branches give 14% of the mean. From 300 to 600 K the mean goes as T to the power −0.68, where particles with a classical heat capacity would give −1. The value at 50 K hangs on few modes, and is the least sure.

With the heat capacity C, the mean conductivity gives the diffusivity κ/C, which sets how fast a change of temperature spreads, and the effusivity √(κC), which sets how much heat a surface takes up.

| T (K) | κ (W/(m K)) | C (MJ/(m³ K)) | Diffusivity (mm²/s) | Effusivity (W √s/(m² K)) |
| --- | --- | --- | --- | --- |
| 100 | 3.03 | 0.881 | 3.44 | 1630 |
| 300 | 1.17 | 1.37 | 0.858 | 1270 |
| 600 | 0.734 | 1.49 | 0.491 | 1050 |

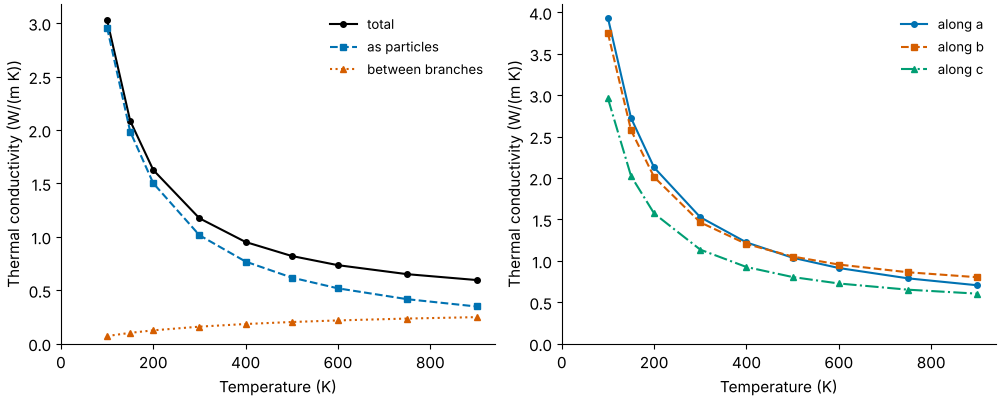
The lattice's thermal conductivity of F1-6, from the first run (on a mesh, with Lorentzian lines), as the mean over directions with its two parts (left), and in total along the conventional cell's axes (right).

#### Which phonons carry it

| Frequency (THz) | Particle conductivity at 300 K (mW/(m K)) |
| --- | --- |
| 0.00 to 1.55 | 843.3 |
| 1.55 to 3.09 | 104.1 |
| 3.09 to 4.64 | 22.6 |
| 4.64 to 6.19 | 8.6 |
| 6.19 to 7.73 | 8.8 |
| 7.73 to 9.28 | 8.7 |
| 9.28 to 10.82 | 1.0 |
| 10.82 to 12.37 | 1.3 |
| 12.37 to 13.92 | 8.6 |
| 13.92 to 15.46 | 1.7 |
| 15.46 to 17.01 | 1.0 |
| 17.01 to 18.56 | 0.0 |
| 18.56 to 20.10 | 0.6 |
| 20.10 to 21.65 | 2.7 |
| 21.65 to 23.19 | 0.8 |
| 23.19 to 24.74 | 0.0 |
| 24.74 to 26.29 | 0.0 |
| 26.29 to 27.83 | 0.0 |
| 27.83 to 29.38 | 0.0 |
| 29.38 to 30.93 | 0.5 |

| Mean free path up to (nm) | Share of the particle conductivity |
| --- | --- |
| 0.48 | 0.5% |
| 0.96 | 1.5% |
| 1.9 | 4.7% |
| 3.9 | 11.8% |
| 7.7 | 18.5% |
| 15 | 37.3% |
| 31 | 58.9% |
| 62 | 77.7% |
| 124 | 91.0% |

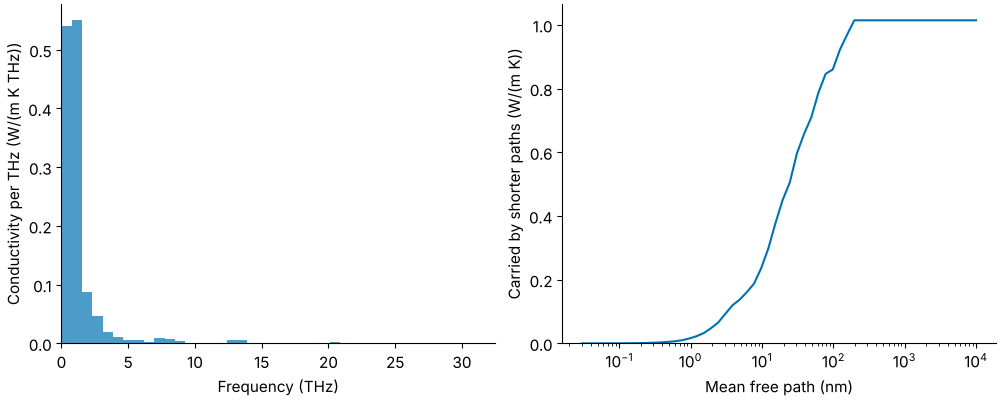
Which phonons of F1-6 carry the particle part of the conductivity at 300 K, by frequency (left) and accumulated over mean free path (right). Half of it comes from under 0.9 THz, and half from paths shorter than 24 nm.

Walls a distance L apart add a rate of about v/L to each mode. This is the mean conductivity with them, taking the terms between branches as unchanged, beside that of an isotopically pure crystal.

| T (K) | Large crystal | L = 10 nm | L = 30 nm | L = 100 nm | L = 1,000 nm | No isotopes |
| --- | --- | --- | --- | --- | --- | --- |
| 100 | 3.03 | 0.554 | 1.01 | 1.68 | 2.71 | 3.21 |
| 300 | 1.17 | 0.514 | 0.719 | 0.931 | 1.13 | 1.21 |
| 600 | 0.734 | 0.468 | 0.571 | 0.659 | 0.724 | 0.744 |

#### Convergence

At 300 K, as means over directions in W/(m K):

| Run | Wave vectors | Range of the constants (Å) | As particles | Between branches | Total |
| --- | --- | --- | --- | --- | --- |
| Main | 90 | 6.38 | 1.014 | 0.159 | 1.173 |
| Coarser mesh | 48 | 6.38 | 0.851 | 0.149 | 1.000 |
| Coarser mesh and shorter range | 48 | 5.22 | 1.029 | 0.140 | 1.169 |

The runs' differences give an error bar on the mean at 300 K. Where the finer mesh gives more, what a mesh misses is taken to go as its spacing.

| Source | Arithmetic | Change (W/(m K)) |
| --- | --- | --- |
| Mesh, carried on to an endless one | (1.173 − 1.000)/(∛(90/48) − 1) | 0.742 |
| Range of the constants | 1.169 − 1.000 | 0.169 |

The root of the sum of their squares is 0.761 W/(m K).

A finite mesh misses the longest sound waves, and relaxation times treat collisions that keep the crystal momentum as if they resisted the flow. Both tend to make the value too low, and leaving out four-phonon scattering and defects makes it too high.

### The polymorph's values

At 300 K the mean is 1.2 ± 0.8 W/(m K). That bar is the mean's alone, and covers the mesh and the range of the third-order constants, but those constants weren't tested against DFT for F1-6. It doesn't cover the harmonic supercell's size, four-phonon scattering, the shift of frequencies with temperature or defects, which may matter more.

At 300 K F1-6 conducts 1.53, 1.46 and 1.13 W/(m K) along its conventional axes a, b and c. Half of its particle part comes from mean free paths under 24 nm, and grains of 30 nm would bring the mean down to 0.719 W/(m K).

In F1-6 a coarser mesh changes the value at 300 K by −15%, so it isn't converged to better than that. In F1-6 a shorter range for the third-order constants changes the value by 17%, so it isn't converged in that range. No separate long-range electric term is added to the phonons, so the splitting of longitudinal from transverse optical modes is missing at Γ and rough near it. The values are for a perfect crystal, and assume that the phase survives at each temperature.



Further known sources of error: the mesh of k-points or wave vectors.

## Inelastic neutron scattering of polymorph F1-6

The phonons here are calculated in the learned interatomic potential that was used for the structure search.

A neutron that creates a phonon loses that phonon's energy, so the scattering at each momentum transfer Q maps the spectrum. For one mode of angular frequency ω and eigenvector e, the strength is |Σ b·exp(−Q·U·Q/2)·(Q·e)/√m|²·(n + 1)·ħ/(2ω). Σ runs over the primitive cell's N atoms, b is the natural element's coherent scattering length in pymatgen's table, U the atom's mean square displacement, m its mass and n the mode's occupation. The dynamical matrix is taken at Q with the atoms' positions in its phases, so e already holds the phase factor through which the atoms interfere. S(Q, E) is the sum of the strengths in an energy bin, averaged over the directions of Q, and divided by N and by the bin's width. Modes under 0.1 THz are left out.

### Polymorph F1-6

The phonons are the learned potential's, from a supercell of 1665 atoms. In each of 40 shells of Q, 0.25 1/Å thick, 100 vectors were drawn at random. The table gives S(Q, E) in thousandths of fm² per meV and atom, averaged over ranges of Q in 1/Å. Empty rows are skipped. Below the optical modes the scattering comes from few of the vectors, and is the least sure. Warming fills the low modes, but its thermal factor also weakens every one-phonon line, so the warm spectrum can lie under the cold one at high energies.

| Energy (meV) | 20 K, Q 0 to 2 | 20 K, Q 2 to 4 | 20 K, Q 4 to 6 | 20 K, Q 6 to 8 | 20 K, Q 8 to 10 | 300 K, Q 2 to 10 |
| --- | --- | --- | --- | --- | --- | --- |
| 0.0 to 2.6 | 4.0 | 38.6 | 138.1 | 206.5 | 296.4 | 732.1 |
| 2.6 to 5.2 | 10.0 | 92.1 | 235.3 | 401.8 | 624.2 | 868.5 |
| 5.2 to 7.8 | 8.1 | 81.7 | 197.4 | 351.0 | 534.2 | 515.1 |
| 7.8 to 10.5 | 7.4 | 66.9 | 156.3 | 282.6 | 430.5 | 310.0 |
| 10.5 to 13.1 | 5.2 | 45.3 | 110.8 | 201.2 | 307.7 | 185.9 |
| 13.1 to 15.7 | 2.2 | 21.7 | 54.1 | 99.0 | 154.4 | 82.8 |
| 15.7 to 18.3 | 1.4 | 18.4 | 44.5 | 81.1 | 131.3 | 61.9 |
| 18.3 to 20.9 | 0.5 | 6.3 | 14.6 | 26.9 | 42.6 | 19.1 |
| 20.9 to 23.5 | 1.1 | 10.0 | 26.3 | 45.2 | 70.2 | 28.8 |
| 23.5 to 26.1 | 1.8 | 12.8 | 32.7 | 60.6 | 97.3 | 33.9 |
| 26.1 to 28.8 | 1.4 | 7.7 | 20.2 | 39.2 | 57.7 | 20.3 |
| 28.8 to 31.4 | 2.3 | 11.3 | 31.3 | 60.0 | 90.8 | 29.9 |
| 31.4 to 34.0 | 1.6 | 6.3 | 18.1 | 33.9 | 53.1 | 16.0 |
| 34.0 to 36.6 | 0.8 | 4.5 | 12.1 | 19.8 | 30.3 | 10.7 |
| 36.6 to 39.2 | 0.5 | 2.4 | 7.9 | 12.6 | 19.7 | 6.8 |
| 39.2 to 41.8 | 0.7 | 2.9 | 8.5 | 14.9 | 21.7 | 7.1 |
| 44.4 to 47.0 | 0.5 | 2.0 | 6.6 | 11.8 | 14.8 | 5.1 |
| 47.0 to 49.7 | 0.5 | 2.2 | 7.1 | 11.7 | 18.5 | 5.3 |
| 49.7 to 52.3 | 0.4 | 2.4 | 7.6 | 12.6 | 18.4 | 5.9 |
| 52.3 to 54.9 | 0.4 | 2.0 | 6.0 | 10.8 | 15.5 | 4.7 |
| 54.9 to 57.5 | 0.4 | 1.5 | 5.2 | 8.7 | 12.4 | 4.0 |
| 57.5 to 60.1 | 0.5 | 1.8 | 5.8 | 10.1 | 13.9 | 4.4 |
| 60.1 to 62.7 | 0.3 | 1.5 | 5.0 | 8.7 | 12.3 | 3.6 |
| 62.7 to 65.3 | 0.1 | 0.5 | 1.6 | 2.9 | 3.9 | 1.1 |
| 65.3 to 68.0 | 0.1 | 0.5 | 1.7 | 2.8 | 4.1 | 1.2 |
| 81.0 to 83.6 | 0.1 | 0.4 | 0.9 | 1.8 | 2.5 | 0.7 |
| 83.6 to 86.3 | 0.0 | 0.2 | 0.5 | 0.9 | 1.2 | 0.4 |
| 86.3 to 88.9 | 0.1 | 0.9 | 1.7 | 3.6 | 4.9 | 1.4 |
| 88.9 to 91.5 | 0.0 | 0.2 | 0.4 | 0.9 | 1.1 | 0.3 |
| 91.5 to 94.1 | 0.1 | 0.4 | 0.8 | 1.7 | 2.4 | 0.6 |
| 120.2 to 122.8 | 0.1 | 1.1 | 2.1 | 4.8 | 5.8 | 1.8 |
| 122.8 to 125.5 | 0.1 | 0.7 | 1.2 | 2.8 | 3.3 | 1.1 |
| 125.5 to 128.1 | 0.1 | 0.9 | 1.7 | 3.7 | 4.7 | 1.5 |
| 128.1 to 130.7 | 0.0 | 0.0 | 0.0 | 0.0 | 0.0 | 0.0 |

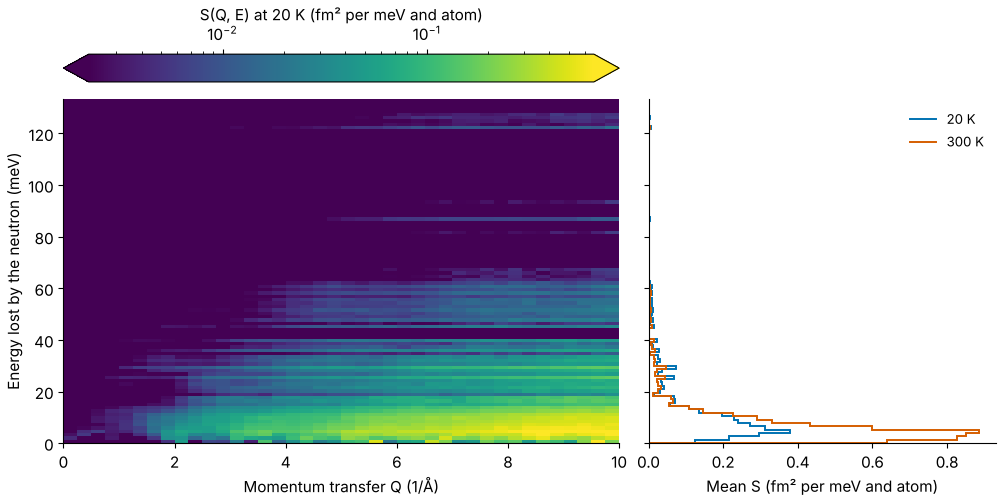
The coherent one-phonon scattering by a powder of F1-6 at 20 K (left, on a logarithmic scale), and its mean over Q from 2 to 10 1/Å at two temperatures (right). The speckle comes from sampling 100 vectors in each shell of Q.

These are the peaks of the mean spectrum at 20 K. A peak is a bin, 1.31 meV wide, that stands over three combined standard errors above the dip between it and any higher one. The search starts after the first bin that lies wholly above 0.1 THz, and at most the ten highest are listed.

| Energy (meV) | THz | S (fm² per meV and atom) | Standard error of S over ten batches of directions |
| --- | --- | --- | --- |
| 4.6 | 1.11 | 0.3795 | ±0.0039 |
| 16.3 | 3.95 | 0.0703 | ±0.0007 |
| 21.6 | 5.21 | 0.0409 | ±0.0007 |
| 25.5 | 6.16 | 0.0682 | ±0.0007 |
| 29.4 | 7.11 | 0.0733 | ±0.0009 |
| 32.0 | 7.74 | 0.0304 | ±0.0006 |
| 35.9 | 8.69 | 0.0286 | ±0.0003 |
| 39.9 | 9.64 | 0.0240 | ±0.0005 |
| 45.1 | 10.90 | 0.0146 | ±0.0003 |
| 47.7 | 11.53 | 0.0123 | ±0.0002 |

### Limits

The bars cover the sampling alone. Incoherent scattering, absorption, scattering by several phonons and the modes' widths are left out, as is which Q and E an instrument can reach. No separate long-range electric term is added to the phonons, so the splitting of longitudinal from transverse optical modes is missing at Γ and rough near it.

## Powder patterns and thermal motion of polymorph F1-6

DFT here is VASP in r²SCAN+rVV10.

The phonons here are calculated in the learned interatomic potential that was used for the structure search.

A powder pattern is how a laboratory would recognise the phase. The lines' places follow from the cell by Bragg's law, λ = 2d sin θ, and their strengths from the structure factor F = Σ f·exp(−2π² g·U·g)·exp(2πi g·r), summed over the atoms. Here g is the reciprocal vector of length 1/d, r an atom's place, U its tensor of mean square displacements, and f its scattering strength. For X-rays f starts at the atomic number and falls with sin θ/λ, and for neutrons it's a fixed length, which doesn't grow with the atomic number. Both come from standard tables for neutral, natural atoms. The wavelength is set to λ = 1.5406 Å (copper Kα₁) throughout.

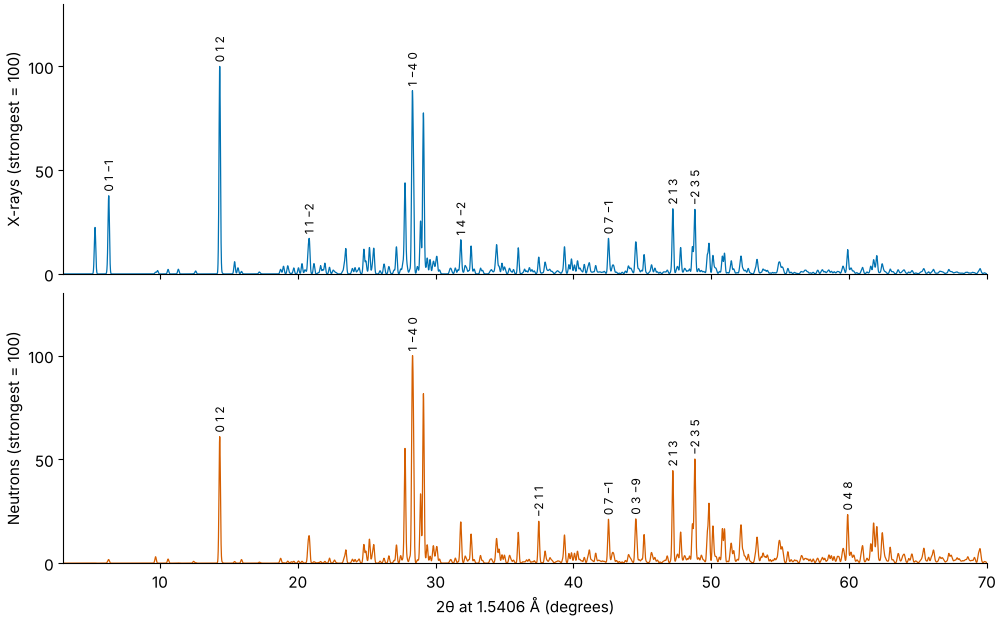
The calculated powder pattern of F1-6, for X-rays (top) and neutrons (bottom). Lines are given a full width of 0.12°, and some strong peaks are labelled, in the conventional cell of F1-6, by the reflection that adds the most at their top.

### Polymorph F1-6

DFT's static cell, in P1, has a = 4.768, b = 15.718 and c = 18.383 Å, with α = 113.2°, β = 96.1° and γ = 98.2°. The thermal strain comes from the learned potential's phonons in twelve strained cells. To first order it is the elastic compliance times Σ E·γ/V, where E is a mode's energy with its zero-point part, γ its Grüneisen tensor and V the volume. At 300 K that gives 0.61%, 0.26% and 0.16% along a, b and c. The cell then has a = 4.797, b = 15.760 and c = 18.413 Å, with α = 113.0°, β = 96.1° and γ = 98.2°, which is 1.3% larger in volume. The fractional coordinates are left as DFT's.

#### Thermal motion

An atom of mass m has U = Σ E·e·e*/(m·ω²), averaged over the mesh's wave vectors and summed over the branches, where E is a mode's energy with its zero-point part and e the atom's part of its eigenvector. These come from the learned potential's harmonic phonons, on a mesh of 16×6×4. A finite mesh misses a little of the longest waves' motion. At 300 K the distinct sites have the following, in Å², with B = 8π²U for the mean.

| Element and Wyckoff letter | x | y | z | Least U | Middle | Greatest | Mean U | B |
| --- | --- | --- | --- | --- | --- | --- | --- | --- |
| O a | 0.8049 | 0.0464 | 0.5304 | 0.0107 | 0.0162 | 0.0274 | 0.0181 | 1.43 |
| O a | 0.2416 | 0.9810 | 0.4593 | 0.0108 | 0.0167 | 0.0274 | 0.0183 | 1.44 |
| O a | 0.4225 | 0.6629 | 0.1921 | 0.0120 | 0.0179 | 0.0242 | 0.0180 | 1.42 |
| Si a | 0.0354 | 0.0593 | 0.4732 | 0.0102 | 0.0107 | 0.0215 | 0.0141 | 1.12 |
| Si a | 0.0679 | 0.1988 | 0.4076 | 0.0108 | 0.0159 | 0.0194 | 0.0154 | 1.21 |
| Si a | 0.6064 | 0.3276 | 0.3458 | 0.0110 | 0.0163 | 0.0200 | 0.0158 | 1.25 |
| Si a | 0.5106 | 0.9695 | 0.5153 | 0.0106 | 0.0108 | 0.0222 | 0.0145 | 1.15 |
| Si a | 0.6186 | 0.6839 | 0.1304 | 0.0112 | 0.0128 | 0.0207 | 0.0149 | 1.18 |
| Si a | 0.6949 | 0.8408 | 0.0826 | 0.0115 | 0.0171 | 0.0228 | 0.0171 | 1.35 |
| Si a | 0.1515 | 0.5789 | 0.1808 | 0.0112 | 0.0130 | 0.0201 | 0.0148 | 1.17 |
| Si a | 0.3637 | 0.4090 | 0.7915 | 0.0108 | 0.0181 | 0.0201 | 0.0163 | 1.29 |
| Si a | 0.4004 | 0.5513 | 0.7261 | 0.0108 | 0.0176 | 0.0211 | 0.0165 | 1.30 |
| Se a | 0.4228 | 0.9662 | 0.8881 | 0.0158 | 0.0201 | 0.0340 | 0.0233 | 1.84 |
| Se a | 0.7803 | 0.8433 | 0.7015 | 0.0166 | 0.0187 | 0.0307 | 0.0220 | 1.74 |
| Se a | 0.9887 | 0.1164 | 0.8180 | 0.0178 | 0.0196 | 0.0275 | 0.0216 | 1.71 |
| Se a | 0.3800 | 0.9918 | 0.6356 | 0.0142 | 0.0192 | 0.0235 | 0.0190 | 1.50 |
| Se a | 0.4899 | 0.2651 | 0.7364 | 0.0136 | 0.0190 | 0.0318 | 0.0215 | 1.70 |
| Se a | 0.0771 | 0.4120 | 0.6854 | 0.0135 | 0.0182 | 0.0241 | 0.0186 | 1.47 |
| Se a | 0.3226 | 0.2049 | 0.5228 | 0.0135 | 0.0148 | 0.0275 | 0.0186 | 1.47 |
| Se a | 0.5617 | 0.5311 | 0.6091 | 0.0141 | 0.0205 | 0.0301 | 0.0215 | 1.70 |
| Se a | 0.8998 | 0.3362 | 0.4565 | 0.0138 | 0.0186 | 0.0232 | 0.0185 | 1.46 |
| Se a | 0.1276 | 0.6830 | 0.5314 | 0.0159 | 0.0188 | 0.0315 | 0.0221 | 1.74 |
| Se a | 0.4661 | 0.4705 | 0.3911 | 0.0149 | 0.0171 | 0.0288 | 0.0203 | 1.60 |
| Se a | 0.6101 | 0.8236 | 0.4530 | 0.0148 | 0.0196 | 0.0246 | 0.0196 | 1.55 |
| Se a | 0.0134 | 0.6262 | 0.3032 | 0.0142 | 0.0177 | 0.0284 | 0.0201 | 1.59 |
| Se a | 0.7820 | 0.0511 | 0.3582 | 0.0137 | 0.0149 | 0.0294 | 0.0194 | 1.53 |
| Se a | 0.9305 | 0.8255 | 0.1916 | 0.0152 | 0.0176 | 0.0276 | 0.0201 | 1.59 |
| Se a | 0.2742 | 0.1887 | 0.2987 | 0.0139 | 0.0187 | 0.0216 | 0.0181 | 1.43 |
| Se a | 0.5678 | 0.9836 | 0.1420 | 0.0149 | 0.0203 | 0.0327 | 0.0227 | 1.79 |
| Se a | 0.7990 | 0.3147 | 0.2340 | 0.0146 | 0.0168 | 0.0288 | 0.0201 | 1.59 |
| Se a | 0.1180 | 0.1433 | 0.0723 | 0.0159 | 0.0202 | 0.0374 | 0.0245 | 1.93 |
| Se a | 0.2551 | 0.4328 | 0.1432 | 0.0134 | 0.0198 | 0.0202 | 0.0178 | 1.40 |
| Se a | 0.6303 | 0.2793 | 0.9848 | 0.0177 | 0.0194 | 0.0263 | 0.0211 | 1.67 |
| Se a | 0.8213 | 0.5551 | 0.0725 | 0.0138 | 0.0173 | 0.0204 | 0.0172 | 1.36 |
| Se a | 0.1957 | 0.4280 | 0.9071 | 0.0149 | 0.0194 | 0.0301 | 0.0214 | 1.69 |
| Se a | 0.3605 | 0.7025 | 0.0285 | 0.0131 | 0.0167 | 0.0278 | 0.0192 | 1.51 |
| Se a | 0.6858 | 0.5488 | 0.8329 | 0.0143 | 0.0180 | 0.0248 | 0.0190 | 1.50 |
| Se a | 0.8803 | 0.8280 | 0.9702 | 0.0149 | 0.0224 | 0.0237 | 0.0203 | 1.60 |
| Se a | 0.2709 | 0.6945 | 0.7804 | 0.0143 | 0.0211 | 0.0307 | 0.0221 | 1.74 |
| Sn a | 0.9381 | 0.6843 | 0.6568 | 0.0109 | 0.0212 | 0.0254 | 0.0192 | 1.51 |
| Sn a | 0.7931 | 0.1210 | 0.9438 | 0.0113 | 0.0208 | 0.0243 | 0.0188 | 1.48 |
| Sn a | 0.8240 | 0.2740 | 0.8589 | 0.0110 | 0.0210 | 0.0233 | 0.0184 | 1.46 |
| Sn a | 0.9729 | 0.8424 | 0.5765 | 0.0107 | 0.0170 | 0.0229 | 0.0169 | 1.33 |
| Sn a | 0.2543 | 0.9815 | 0.0191 | 0.0118 | 0.0195 | 0.0242 | 0.0185 | 1.46 |
| Sn a | 0.6442 | 0.4720 | 0.2654 | 0.0112 | 0.0175 | 0.0227 | 0.0171 | 1.35 |

| T (K) | Mean U of O | Mean U of Si | Mean U of Se | Mean U of Sn |
| --- | --- | --- | --- | --- |
| 0 | 0.0038 | 0.0025 | 0.0024 | 0.0018 |
| 100 | 0.0074 | 0.0060 | 0.0072 | 0.0063 |
| 200 | 0.0126 | 0.0107 | 0.0137 | 0.0122 |
| 300 | 0.0181 | 0.0155 | 0.0204 | 0.0181 |
| 400 | 0.0238 | 0.0204 | 0.0270 | 0.0241 |
| 600 | 0.0352 | 0.0303 | 0.0405 | 0.0361 |
| 900 | 0.0524 | 0.0453 | 0.0606 | 0.0541 |

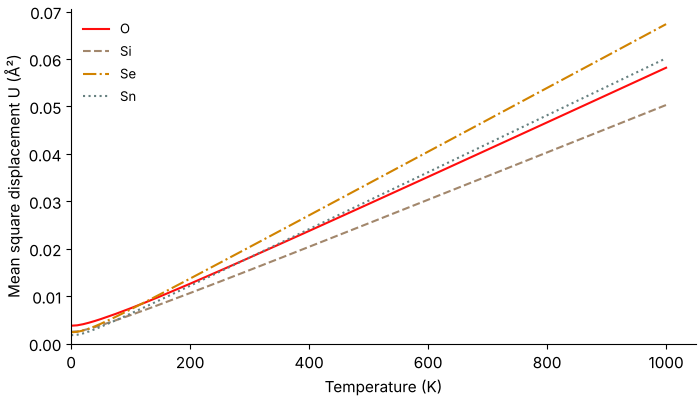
The harmonic mean square displacement along one direction in F1-6, averaged over directions and over each element's atoms. What remains at 0 K is zero-point motion.

#### The strongest X-ray line, worked through

For 0 1 2, d = 6.1714 Å, so 2θ = 14.34° and sin θ/λ = 0.0810 per Å. Each element's sum is over its atoms in the calculated cell of 45, and holds their phases and thermal factors.

| Element | f (electrons) | Sum, real part | Imaginary part |
| --- | --- | --- | --- |
| O | 7.49 | 2.512 | 0.322 |
| Si | 12.67 | 8.763 | −0.449 |
| Se | 32.24 | 0.334 | −0.928 |
| Sn | 47.45 | 5.917 | 0.100 |

Adding f times each sum gives |F| = 422.3 electrons. The line's strength is |F|² times the number of equivalent reflections, 2, times the Lorentz and polarisation factor (1 + cos²2θ)/(sin²θ·cos θ) = 125.4. Neutrons have the same form without the factor 1 + cos²2θ.

#### Lines

From 2θ = 3.1° to 70°, 357 distinct reflections reach 1% of the strongest for X-rays or for neutrons. These are the 150 strongest. Reflections that overlap are listed apart.

| h k l | d (Å) | 2θ (°) | Equivalents | X-ray F (electrons) | X-ray strength (strongest = 100) | Neutron F (fm) | Neutron strength (strongest = 100) |
| --- | --- | --- | --- | --- | --- | --- | --- |
| 0 0 1 | 16.6870 | 5.29 | 2 | 73.2 | 22.4 | 1.1 | 0.1 |
| 0 1 −1 | 14.0455 | 6.29 | 2 | 111.9 | 37.0 | 6.4 | 2.0 |
| 0 1 1 | 9.1244 | 9.69 | 2 | 25.9 | 0.8 | 13.8 | 3.9 |
| 0 1 2 | 6.1714 | 14.34 | 2 | 422.3 | 100.0 | 90.7 | 77.8 |
| 0 2 1 | 5.7421 | 15.42 | 2 | 110.6 | 5.9 | 11.0 | 1.0 |
| 0 2 −3 | 5.6533 | 15.66 | 2 | 79.4 | 3.0 | 3.5 | 0.1 |
| 1 0 0 | 4.6725 | 18.98 | 2 | 95.5 | 2.9 | 6.4 | 0.2 |
| −1 1 1 | 4.6019 | 19.27 | 2 | 111.8 | 3.8 | 15.0 | 1.2 |
| 1 0 −2 | 4.4242 | 20.05 | 2 | 102.3 | 3.0 | 16.5 | 1.3 |
| 1 1 −1 | 4.3689 | 20.31 | 2 | 134.4 | 5.0 | 15.5 | 1.1 |
| 1 −2 1 | 4.2767 | 20.75 | 2 | 188.1 | 9.3 | 47.4 | 10.3 |
| 1 1 −2 | 4.2581 | 20.84 | 2 | 238.2 | 14.8 | 55.8 | 14.2 |
| −1 1 2 | 4.1913 | 21.18 | 2 | 131.9 | 4.4 | 10.8 | 0.5 |
| −1 2 1 | 4.1003 | 21.66 | 2 | 128.9 | 4.0 | 15.4 | 1.0 |
| 1 −1 2 | 4.0423 | 21.97 | 2 | 148.9 | 5.2 | 16.2 | 1.1 |
| 1 −2 2 | 3.9827 | 22.30 | 2 | 119.0 | 3.2 | 27.8 | 3.1 |
| 1 2 −2 | 3.8038 | 23.37 | 2 | 102.2 | 2.1 | 27.7 | 2.8 |
| 1 2 −1 | 3.7844 | 23.49 | 2 | 204.3 | 8.5 | 41.0 | 6.1 |
| 1 −3 1 | 3.7826 | 23.50 | 2 | 118.1 | 2.8 | 22.7 | 1.9 |
| −1 1 3 | 3.6807 | 24.16 | 2 | 126.2 | 3.0 | 25.6 | 2.2 |
| 1 2 −3 | 3.6372 | 24.45 | 2 | 125.2 | 2.9 | 27.2 | 2.5 |
| 1 2 0 | 3.5872 | 24.80 | 2 | 253.9 | 11.7 | 58.2 | 11.0 |
| 1 −2 3 | 3.5669 | 24.94 | 2 | 182.0 | 5.9 | 47.0 | 7.1 |
| 1 −1 3 | 3.5306 | 25.20 | 2 | 269.2 | 12.7 | 68.1 | 14.6 |
| −1 3 1 | 3.4998 | 25.43 | 2 | 142.5 | 3.5 | 38.2 | 4.5 |
| 1 1 −4 | 3.4873 | 25.52 | 2 | 249.1 | 10.6 | 56.3 | 9.7 |
| 1 −3 3 | 3.3928 | 26.25 | 2 | 137.5 | 3.0 | 29.7 | 2.6 |
| 1 2 −4 | 3.3474 | 26.61 | 2 | 146.5 | 3.3 | 39.3 | 4.4 |
| 1 2 1 | 3.2829 | 27.14 | 2 | 177.8 | 4.7 | 30.3 | 2.5 |
| 1 3 −2 | 3.2796 | 27.17 | 2 | 182.5 | 5.0 | 50.2 | 6.9 |
| −1 2 3 | 3.2788 | 27.18 | 2 | 162.0 | 3.9 | 28.0 | 2.1 |
| 1 −4 1 | 3.2443 | 27.47 | 2 | 126.2 | 2.3 | 41.5 | 4.6 |
| 1 3 −3 | 3.2279 | 27.61 | 2 | 153.0 | 3.4 | 24.4 | 1.6 |
| 1 3 −1 | 3.2083 | 27.78 | 2 | 550.4 | 43.2 | 163.4 | 69.8 |
| −1 1 4 | 3.1963 | 27.89 | 2 | 150.1 | 3.2 | 27.3 | 1.9 |
| 0 4 −5 | 3.1696 | 28.13 | 2 | 115.8 | 1.9 | 37.4 | 3.6 |
| 1 −4 0 | 3.1503 | 28.31 | 2 | 731.8 | 73.3 | 199.1 | 100.0 |
| 1 −2 4 | 3.1414 | 28.39 | 2 | 560.8 | 42.8 | 170.6 | 73.0 |
| 0 5 −2 | 3.1102 | 28.68 | 2 | 160.1 | 3.4 | 27.0 | 1.8 |
| 0 2 4 | 3.0857 | 28.91 | 2 | 376.5 | 18.6 | 121.6 | 35.8 |
| 1 −4 3 | 3.0854 | 28.91 | 2 | 229.2 | 6.9 | 52.8 | 6.8 |
| 1 3 −4 | 3.0691 | 29.07 | 2 | 182.1 | 4.3 | 30.7 | 2.3 |
| 1 −1 4 | 3.0653 | 29.11 | 2 | 249.9 | 8.1 | 59.9 | 8.6 |
| 1 1 −5 | 3.0637 | 29.12 | 2 | 712.9 | 65.5 | 198.1 | 93.8 |
| 1 3 0 | 3.0357 | 29.40 | 2 | 239.9 | 7.3 | 67.2 | 10.6 |
| 0 5 −1 | 3.0157 | 29.60 | 2 | 207.0 | 5.3 | 40.0 | 3.7 |
| 0 3 −6 | 2.9969 | 29.79 | 2 | 141.7 | 2.5 | 36.0 | 3.0 |
| 0 5 −4 | 2.9913 | 29.85 | 2 | 146.3 | 2.6 | 58.8 | 7.9 |
| 0 1 5 | 2.9869 | 29.89 | 2 | 160.7 | 3.1 | 27.9 | 1.8 |
| −1 4 1 | 2.9657 | 30.11 | 2 | 227.1 | 6.2 | 59.4 | 7.9 |
| 1 4 −3 | 2.8142 | 31.77 | 2 | 141.0 | 2.1 | 38.0 | 2.9 |
| 0 5 −5 | 2.8091 | 31.83 | 2 | 245.0 | 6.4 | 88.9 | 16.0 |
| 1 4 −2 | 2.8090 | 31.83 | 2 | 246.6 | 6.5 | 53.8 | 5.9 |
| 1 3 1 | 2.8054 | 31.87 | 2 | 184.2 | 3.6 | 37.9 | 2.9 |
| −1 1 5 | 2.7828 | 32.14 | 2 | 176.3 | 3.2 | 37.9 | 2.9 |
| 1 −3 5 | 2.7463 | 32.58 | 2 | 360.1 | 13.1 | 95.6 | 17.7 |
| 1 1 −6 | 2.6916 | 33.26 | 2 | 131.0 | 1.7 | 45.7 | 3.9 |
| 0 2 −7 | 2.6067 | 34.38 | 2 | 210.6 | 4.0 | 43.1 | 3.3 |
| 0 3 −7 | 2.6028 | 34.43 | 2 | 306.9 | 8.5 | 80.9 | 11.4 |
| 0 5 −6 | 2.5917 | 34.58 | 2 | 129.3 | 1.5 | 44.0 | 3.4 |
| 1 4 0 | 2.5888 | 34.62 | 2 | 163.3 | 2.4 | 58.1 | 5.8 |
| 0 6 −2 | 2.5745 | 34.82 | 2 | 242.6 | 5.2 | 54.9 | 5.2 |
| 0 6 −4 | 2.5623 | 34.99 | 2 | 178.1 | 2.8 | 51.1 | 4.4 |
| −1 5 1 | 2.5347 | 35.38 | 2 | 140.6 | 1.7 | 47.4 | 3.7 |
| 0 6 −1 | 2.4928 | 36.00 | 2 | 357.8 | 10.4 | 97.2 | 15.2 |
| −1 4 3 | 2.4913 | 36.02 | 2 | 170.3 | 2.4 | 49.8 | 4.0 |
| −2 1 1 | 2.3971 | 37.49 | 2 | 325.5 | 7.9 | 130.3 | 25.4 |
| 0 6 0 | 2.3691 | 37.95 | 2 | 258.1 | 4.8 | 69.0 | 7.0 |
| 0 3 −8 | 2.2877 | 39.35 | 2 | 416.1 | 11.6 | 106.9 | 15.6 |
| 0 2 −8 | 2.2698 | 39.68 | 2 | 256.3 | 4.3 | 66.0 | 5.9 |
| 2 0 1 | 2.2594 | 39.87 | 2 | 285.4 | 5.3 | 55.5 | 4.1 |
| 0 4 −8 | 2.2476 | 40.08 | 2 | 251.2 | 4.1 | 65.8 | 5.7 |
| 1 5 0 | 2.2371 | 40.28 | 2 | 254.2 | 4.1 | 63.2 | 5.2 |
| −2 2 3 | 2.2103 | 40.79 | 2 | 260.8 | 4.2 | 50.3 | 3.3 |
| 0 7 −2 | 2.1912 | 41.16 | 2 | 246.2 | 3.7 | 67.8 | 5.8 |
| 1 −2 7 | 2.1686 | 41.61 | 2 | 231.8 | 3.2 | 64.1 | 5.1 |
| 0 7 −1 | 2.1234 | 42.54 | 2 | 525.0 | 15.5 | 144.9 | 25.0 |
| 1 2 5 | 2.1086 | 42.85 | 2 | 192.7 | 2.1 | 53.6 | 3.4 |
| 1 3 4 | 2.1045 | 42.94 | 2 | 159.7 | 1.4 | 50.5 | 3.0 |
| 0 3 6 | 2.0571 | 43.98 | 2 | 241.9 | 3.1 | 55.1 | 3.4 |
| 0 3 −9 | 2.0340 | 44.51 | 2 | 464.2 | 11.0 | 138.0 | 21.0 |
| 0 7 0 | 2.0307 | 44.58 | 2 | 406.9 | 8.4 | 111.8 | 13.7 |
| 0 2 −9 | 2.0072 | 45.13 | 2 | 421.0 | 8.7 | 121.7 | 15.9 |
| 1 0 7 | 1.9860 | 45.64 | 2 | 208.3 | 2.1 | 64.4 | 4.4 |
| −1 1 8 | 1.9390 | 46.82 | 2 | 155.9 | 1.1 | 59.2 | 3.5 |
| 2 1 3 | 1.9236 | 47.21 | 2 | 746.7 | 24.8 | 214.9 | 46.0 |
| 0 7 1 | 1.9231 | 47.22 | 2 | 290.9 | 3.8 | 85.3 | 7.2 |
| 2 −5 4 | 1.9219 | 47.26 | 2 | 299.5 | 4.0 | 72.2 | 5.2 |
| 1 4 −9 | 1.9094 | 47.58 | 2 | 190.4 | 1.6 | 53.8 | 2.8 |
| 2 3 −6 | 1.9020 | 47.78 | 2 | 382.9 | 6.3 | 97.0 | 9.2 |
| 2 4 −4 | 1.9019 | 47.78 | 2 | 328.4 | 4.7 | 85.0 | 7.0 |
| 1 −7 7 | 1.8779 | 48.43 | 2 | 218.4 | 2.0 | 65.9 | 4.1 |
| 2 −6 3 | 1.8706 | 48.63 | 2 | 419.8 | 7.3 | 117.8 | 13.1 |
| 2 4 −5 | 1.8705 | 48.64 | 2 | 352.5 | 5.2 | 99.6 | 9.4 |
| 1 7 −6 | 1.8668 | 48.74 | 2 | 272.9 | 3.1 | 84.9 | 6.8 |
| 1 6 −8 | 1.8659 | 48.76 | 2 | 228.9 | 2.2 | 72.2 | 4.9 |
| 1 −8 5 | 1.8643 | 48.81 | 2 | 261.5 | 2.8 | 83.4 | 6.5 |
| −2 3 5 | 1.8638 | 48.82 | 2 | 793.4 | 25.9 | 235.5 | 52.2 |
| −1 5 5 | 1.8471 | 49.30 | 2 | 166.7 | 1.1 | 56.7 | 3.0 |
| 1 5 3 | 1.8324 | 49.72 | 2 | 457.8 | 8.3 | 136.0 | 16.9 |
| 2 −6 4 | 1.8283 | 49.84 | 2 | 531.5 | 11.1 | 175.9 | 28.1 |
| 0 4 −10 | 1.8274 | 49.86 | 2 | 188.8 | 1.4 | 71.3 | 4.6 |
| 0 3 −10 | 1.8272 | 49.87 | 2 | 216.3 | 1.8 | 65.1 | 3.8 |
| 2 4 −6 | 1.8186 | 50.12 | 2 | 410.3 | 6.5 | 133.5 | 16.0 |
| −1 2 8 | 1.8180 | 50.14 | 2 | 241.9 | 2.3 | 86.5 | 6.7 |
| −1 6 4 | 1.7954 | 50.81 | 2 | 462.9 | 8.1 | 151.8 | 20.3 |
| 1 0 8 | 1.7904 | 50.97 | 2 | 514.5 | 9.9 | 154.1 | 20.8 |
| 0 8 0 | 1.7769 | 51.38 | 2 | 214.0 | 1.7 | 78.1 | 5.3 |
| 1 −7 8 | 1.7742 | 51.46 | 2 | 390.2 | 5.6 | 106.7 | 9.8 |
| 2 −6 5 | 1.7685 | 51.64 | 2 | 216.7 | 1.7 | 81.8 | 5.7 |
| 2 −7 2 | 1.7545 | 52.08 | 2 | 179.4 | 1.1 | 58.5 | 2.9 |
| 2 5 −5 | 1.7538 | 52.11 | 2 | 231.0 | 1.9 | 93.5 | 7.4 |
| −1 1 9 | 1.7515 | 52.18 | 2 | 322.4 | 3.7 | 105.2 | 9.3 |
| 2 4 −7 | 1.7512 | 52.19 | 2 | 224.7 | 1.8 | 83.2 | 5.8 |
| 2 −7 3 | 1.7472 | 52.32 | 2 | 219.9 | 1.7 | 83.1 | 5.8 |
| 1 −6 9 | 1.7357 | 52.69 | 2 | 268.3 | 2.5 | 79.4 | 5.2 |
| 1 8 −4 | 1.7170 | 53.31 | 2 | 268.5 | 2.4 | 87.1 | 6.2 |
| 1 8 −5 | 1.7169 | 53.31 | 2 | 299.0 | 3.0 | 83.4 | 5.7 |
| 1 5 −10 | 1.7150 | 53.38 | 2 | 268.8 | 2.4 | 86.2 | 6.0 |
| 1 −9 4 | 1.7079 | 53.62 | 2 | 131.5 | 0.6 | 65.7 | 3.5 |
| 1 −9 3 | 1.7040 | 53.75 | 2 | 228.6 | 1.7 | 70.4 | 4.0 |
| 1 8 −6 | 1.6990 | 53.92 | 2 | 208.2 | 1.4 | 60.2 | 2.9 |
| 1 −8 8 | 1.6711 | 54.90 | 2 | 163.6 | 0.8 | 60.7 | 2.9 |
| 1 −7 9 | 1.6691 | 54.97 | 2 | 236.9 | 1.8 | 79.6 | 4.9 |
| 1 0 −10 | 1.6677 | 55.02 | 2 | 277.7 | 2.4 | 75.1 | 4.4 |
| 1 7 −9 | 1.6619 | 55.23 | 2 | 253.2 | 2.0 | 77.0 | 4.6 |
| −1 2 9 | 1.6529 | 55.55 | 2 | 223.4 | 1.5 | 75.6 | 4.4 |
| 2 −8 0 | 1.5752 | 58.55 | 2 | 184.5 | 0.9 | 69.6 | 3.4 |
| 1 9 −5 | 1.5578 | 59.27 | 2 | 154.1 | 0.6 | 65.2 | 2.9 |
| 1 9 −6 | 1.5508 | 59.56 | 2 | 234.6 | 1.4 | 71.0 | 3.4 |
| 1 −10 4 | 1.5488 | 59.65 | 2 | 221.7 | 1.3 | 81.0 | 4.5 |
| 0 4 8 | 1.5428 | 59.90 | 2 | 639.5 | 10.6 | 202.2 | 27.7 |
| −2 4 7 | 1.5365 | 60.18 | 2 | 245.9 | 1.6 | 71.1 | 3.4 |
| 1 −5 11 | 1.5200 | 60.90 | 2 | 146.8 | 0.5 | 65.7 | 2.9 |
| 3 2 −2 | 1.5048 | 61.58 | 2 | 374.7 | 3.4 | 128.1 | 10.7 |
| 1 9 −2 | 1.5008 | 61.76 | 2 | 201.5 | 1.0 | 83.4 | 4.5 |
| 3 −3 3 | 1.5004 | 61.78 | 2 | 440.3 | 4.7 | 158.5 | 16.2 |
| 1 4 −12 | 1.4986 | 61.86 | 2 | 224.3 | 1.2 | 87.1 | 4.9 |
| 1 8 −10 | 1.4957 | 62.00 | 2 | 177.7 | 0.8 | 69.3 | 3.1 |
| 0 10 −8 | 1.4956 | 62.00 | 2 | 437.9 | 4.6 | 129.7 | 10.8 |
| 0 9 −10 | 1.4947 | 62.04 | 2 | 388.2 | 3.6 | 112.7 | 8.2 |
| −3 5 1 | 1.4867 | 62.41 | 2 | 382.2 | 3.5 | 148.7 | 14.1 |
| 1 −10 1 | 1.4849 | 62.50 | 2 | 191.6 | 0.9 | 79.6 | 4.0 |
| 3 0 −6 | 1.4747 | 62.98 | 2 | 265.9 | 1.6 | 112.5 | 8.0 |
| 3 2 1 | 1.4249 | 65.45 | 2 | 195.3 | 0.8 | 71.5 | 3.0 |
| 3 −1 4 | 1.4184 | 65.79 | 2 | 195.7 | 0.8 | 72.4 | 3.1 |
| 1 7 −12 | 1.4117 | 66.14 | 2 | 180.3 | 0.7 | 72.8 | 3.1 |
| 1 4 −13 | 1.3913 | 67.24 | 2 | 269.8 | 1.5 | 80.9 | 3.7 |
| 0 11 −9 | 1.3532 | 69.39 | 2 | 210.2 | 0.8 | 91.6 | 4.6 |
| 2 7 1 | 1.3515 | 69.49 | 2 | 225.6 | 1.0 | 72.0 | 2.8 |

### Limits

Texture, absorption, anomalous scattering and diffuse scattering are left out. No separate long-range electric term is added to the phonons, so the splitting of longitudinal from transverse optical modes is missing at Γ and rough near it.

## Local structure and the atoms' vibrations of polymorph F1-6

The phonons here are calculated in the learned interatomic potential that was used for the structure search.

Total scattering and X-ray absorption fine structure see distances between atoms, blurred by vibration. Neighbours tend to move together, so the blur is less than their separate motions would give. For two atoms joined by the unit vector d, the mean square relative displacement is σ² = d·U₁·d + d·U₂·d − 2⟨(d·u₁)(d·u₂)⟩, where U is an atom's own mean square displacement and the last term is summed over all the phonons with their phases.

### Polymorph F1-6

The phonons are the learned potential's, from a supercell of 1665 atoms and a mesh of 16×6×4 wave vectors. Distances are those of its static structure, with no thermal expansion.

#### Near contacts

Each row is a set of contacts that symmetry makes equal, in the first shell of its two elements. Two elements are listed if their shortest distance is within 1.25 times the larger of their nearest-neighbour distances. A shell ends at the widest gap in their distances that begins within 1.35 times the shortest. σ² is in Å². The last column is the share of the two atoms' separate motion at 300 K that their moving together removes.

| Pair | Length (Å) | In the primitive cell | σ² at 20 K | σ² at 100 K | σ² at 200 K | σ² at 300 K | σ² at 450 K | σ² at 600 K | Correlation |
| --- | --- | --- | --- | --- | --- | --- | --- | --- | --- |
| Si–O | 1.628 | 1 | 0.0018 | 0.0018 | 0.0019 | 0.0019 | 0.0022 | 0.0024 | 92% |
| Si–O | 1.628 | 1 | 0.0018 | 0.0018 | 0.0019 | 0.0019 | 0.0021 | 0.0024 | 93% |
| Si–O | 1.635 | 1 | 0.0019 | 0.0019 | 0.0019 | 0.0020 | 0.0022 | 0.0025 | 93% |
| Si–O | 1.637 | 1 | 0.0019 | 0.0019 | 0.0019 | 0.0020 | 0.0022 | 0.0025 | 92% |
| Si–O | 1.637 | 1 | 0.0019 | 0.0019 | 0.0019 | 0.0020 | 0.0022 | 0.0025 | 92% |
| Si–O | 1.638 | 1 | 0.0019 | 0.0019 | 0.0019 | 0.0020 | 0.0022 | 0.0026 | 92% |
| Si–Se | 2.259 | 1 | 0.0019 | 0.0019 | 0.0022 | 0.0026 | 0.0035 | 0.0044 | 91% |
| Si–Se | 2.261 | 1 | 0.0019 | 0.0019 | 0.0022 | 0.0026 | 0.0035 | 0.0044 | 91% |
| Si–Se | 2.261 | 1 | 0.0019 | 0.0019 | 0.0022 | 0.0027 | 0.0036 | 0.0045 | 92% |
| Si–Se | 2.261 | 1 | 0.0020 | 0.0020 | 0.0023 | 0.0028 | 0.0037 | 0.0046 | 91% |
| Si–Se | 2.262 | 1 | 0.0019 | 0.0019 | 0.0022 | 0.0027 | 0.0036 | 0.0045 | 92% |
| Si–Se | 2.262 | 1 | 0.0020 | 0.0020 | 0.0023 | 0.0028 | 0.0037 | 0.0046 | 91% |
| Si–Se | 2.263 | 1 | 0.0019 | 0.0020 | 0.0022 | 0.0027 | 0.0035 | 0.0045 | 91% |
| Si–Se | 2.264 | 1 | 0.0019 | 0.0020 | 0.0022 | 0.0027 | 0.0036 | 0.0045 | 92% |
| Si–Se | 2.269 | 1 | 0.0019 | 0.0020 | 0.0023 | 0.0028 | 0.0037 | 0.0047 | 91% |
| Si–Se | 2.270 | 1 | 0.0020 | 0.0021 | 0.0024 | 0.0029 | 0.0038 | 0.0048 | 91% |
| Si–Se | 2.274 | 1 | 0.0020 | 0.0021 | 0.0024 | 0.0029 | 0.0038 | 0.0049 | 91% |
| Si–Se | 2.274 | 1 | 0.0020 | 0.0020 | 0.0023 | 0.0028 | 0.0037 | 0.0048 | 91% |
| Si–Se | 2.275 | 1 | 0.0020 | 0.0021 | 0.0024 | 0.0029 | 0.0039 | 0.0049 | 92% |
| Si–Se | 2.275 | 1 | 0.0020 | 0.0020 | 0.0023 | 0.0028 | 0.0037 | 0.0047 | 92% |
| Si–Se | 2.275 | 1 | 0.0020 | 0.0021 | 0.0024 | 0.0029 | 0.0039 | 0.0049 | 91% |
| Si–Se | 2.275 | 1 | 0.0020 | 0.0021 | 0.0024 | 0.0029 | 0.0039 | 0.0049 | 91% |
| Si–Se | 2.276 | 1 | 0.0020 | 0.0021 | 0.0024 | 0.0030 | 0.0039 | 0.0050 | 92% |
| Si–Se | 2.277 | 1 | 0.0020 | 0.0020 | 0.0023 | 0.0028 | 0.0038 | 0.0048 | 90% |
| Si–Se | 2.277 | 1 | 0.0020 | 0.0020 | 0.0023 | 0.0029 | 0.0038 | 0.0048 | 91% |
| Si–Se | 2.277 | 1 | 0.0020 | 0.0021 | 0.0023 | 0.0029 | 0.0038 | 0.0048 | 91% |
| Si–Se | 2.278 | 1 | 0.0020 | 0.0021 | 0.0024 | 0.0029 | 0.0039 | 0.0050 | 91% |
| Si–Se | 2.279 | 1 | 0.0020 | 0.0020 | 0.0023 | 0.0029 | 0.0038 | 0.0048 | 91% |
| Si–Se | 2.279 | 1 | 0.0020 | 0.0021 | 0.0024 | 0.0029 | 0.0039 | 0.0049 | 91% |
| Si–Se | 2.279 | 1 | 0.0020 | 0.0021 | 0.0024 | 0.0030 | 0.0040 | 0.0050 | 91% |
| Si–Se | 2.280 | 1 | 0.0020 | 0.0021 | 0.0024 | 0.0029 | 0.0038 | 0.0049 | 90% |
| Si–Se | 2.280 | 1 | 0.0020 | 0.0021 | 0.0024 | 0.0029 | 0.0038 | 0.0049 | 91% |
| Si–Se | 2.281 | 1 | 0.0020 | 0.0021 | 0.0024 | 0.0029 | 0.0039 | 0.0049 | 91% |
| Si–Se | 2.282 | 1 | 0.0020 | 0.0021 | 0.0024 | 0.0029 | 0.0039 | 0.0050 | 91% |
| Si–Se | 2.288 | 1 | 0.0020 | 0.0021 | 0.0025 | 0.0030 | 0.0040 | 0.0051 | 91% |
| Si–Se | 2.295 | 1 | 0.0021 | 0.0021 | 0.0025 | 0.0030 | 0.0041 | 0.0052 | 91% |
| Si–Sn | 3.135 | 1 | 0.0024 | 0.0029 | 0.0040 | 0.0054 | 0.0077 | 0.0100 | 76% |
| Si–Sn | 3.534 | 1 | 0.0028 | 0.0039 | 0.0061 | 0.0086 | 0.0125 | 0.0164 | 65% |
| Si–Sn | 3.544 | 1 | 0.0028 | 0.0039 | 0.0062 | 0.0087 | 0.0127 | 0.0167 | 64% |
| Si–Sn | 3.553 | 1 | 0.0028 | 0.0039 | 0.0061 | 0.0085 | 0.0123 | 0.0162 | 67% |
| Si–Sn | 3.600 | 1 | 0.0030 | 0.0043 | 0.0067 | 0.0095 | 0.0137 | 0.0181 | 65% |
| Si–Sn | 3.650 | 1 | 0.0030 | 0.0041 | 0.0063 | 0.0089 | 0.0128 | 0.0169 | 68% |
| Si–Sn | 3.672 | 1 | 0.0030 | 0.0044 | 0.0070 | 0.0098 | 0.0142 | 0.0188 | 66% |
| Si–Sn | 3.673 | 1 | 0.0030 | 0.0043 | 0.0069 | 0.0097 | 0.0140 | 0.0185 | 66% |
| Si–Sn | 3.686 | 1 | 0.0031 | 0.0044 | 0.0069 | 0.0098 | 0.0142 | 0.0187 | 66% |
| Si–Sn | 3.692 | 1 | 0.0031 | 0.0044 | 0.0070 | 0.0099 | 0.0144 | 0.0189 | 67% |
| Si–Sn | 3.762 | 1 | 0.0031 | 0.0045 | 0.0071 | 0.0100 | 0.0145 | 0.0191 | 66% |
| Sn–Se | 2.525 | 1 | 0.0015 | 0.0016 | 0.0021 | 0.0029 | 0.0041 | 0.0054 | 92% |
| Sn–Se | 2.530 | 1 | 0.0015 | 0.0017 | 0.0023 | 0.0031 | 0.0044 | 0.0057 | 92% |
| Sn–Se | 2.532 | 1 | 0.0015 | 0.0017 | 0.0023 | 0.0031 | 0.0045 | 0.0059 | 91% |
| Sn–Se | 2.532 | 1 | 0.0015 | 0.0016 | 0.0022 | 0.0030 | 0.0042 | 0.0056 | 91% |
| Sn–Se | 2.533 | 1 | 0.0015 | 0.0017 | 0.0023 | 0.0031 | 0.0044 | 0.0058 | 92% |
| Sn–Se | 2.533 | 1 | 0.0015 | 0.0017 | 0.0023 | 0.0031 | 0.0044 | 0.0058 | 92% |
| Sn–Se | 2.533 | 1 | 0.0015 | 0.0017 | 0.0023 | 0.0031 | 0.0044 | 0.0058 | 92% |
| Sn–Se | 2.535 | 1 | 0.0015 | 0.0017 | 0.0023 | 0.0032 | 0.0045 | 0.0059 | 91% |
| Sn–Se | 2.536 | 1 | 0.0015 | 0.0017 | 0.0023 | 0.0031 | 0.0044 | 0.0058 | 91% |
| Sn–Se | 2.536 | 1 | 0.0015 | 0.0017 | 0.0023 | 0.0031 | 0.0045 | 0.0059 | 92% |
| Sn–Se | 2.537 | 1 | 0.0015 | 0.0017 | 0.0023 | 0.0031 | 0.0044 | 0.0058 | 91% |
| Sn–Se | 2.537 | 1 | 0.0015 | 0.0017 | 0.0023 | 0.0031 | 0.0045 | 0.0059 | 91% |
| Sn–Se | 2.537 | 1 | 0.0015 | 0.0017 | 0.0023 | 0.0031 | 0.0044 | 0.0058 | 91% |
| Sn–Se | 2.537 | 1 | 0.0015 | 0.0017 | 0.0023 | 0.0032 | 0.0045 | 0.0059 | 91% |
| Sn–Se | 2.537 | 1 | 0.0015 | 0.0017 | 0.0023 | 0.0031 | 0.0045 | 0.0059 | 91% |
| Sn–Se | 2.538 | 1 | 0.0015 | 0.0017 | 0.0023 | 0.0031 | 0.0044 | 0.0058 | 92% |
| Sn–Se | 2.539 | 1 | 0.0015 | 0.0017 | 0.0023 | 0.0031 | 0.0044 | 0.0058 | 91% |
| Sn–Se | 2.541 | 1 | 0.0015 | 0.0017 | 0.0023 | 0.0031 | 0.0045 | 0.0059 | 91% |
| Sn–Se | 2.542 | 1 | 0.0015 | 0.0017 | 0.0024 | 0.0032 | 0.0046 | 0.0060 | 92% |
| Sn–Se | 2.543 | 1 | 0.0015 | 0.0017 | 0.0024 | 0.0032 | 0.0046 | 0.0060 | 91% |
| Sn–Se | 2.545 | 1 | 0.0016 | 0.0017 | 0.0024 | 0.0032 | 0.0046 | 0.0060 | 92% |
| Sn–Se | 2.552 | 1 | 0.0016 | 0.0017 | 0.0024 | 0.0033 | 0.0047 | 0.0062 | 90% |
| Sn–Se | 2.563 | 1 | 0.0016 | 0.0018 | 0.0025 | 0.0035 | 0.0050 | 0.0065 | 89% |
| Sn–Se | 2.569 | 1 | 0.0016 | 0.0018 | 0.0026 | 0.0036 | 0.0051 | 0.0067 | 90% |

Where a shell is narrow, a measurement sees its thermal σ² and the static variance of its lengths added together. By kind, and split at any gap of over 0.2 Å, these are:

| Pair | Contacts in the primitive cell | Mean length (Å) | Static variance (Å²) | Thermal σ² at 20 K (Å²) | At 300 K | Range of lengths (Å) | Range of σ² at 300 K |
| --- | --- | --- | --- | --- | --- | --- | --- |
| Si–O | 6 | 1.634 | 0.0000 | 0.0019 | 0.0020 | 1.628 to 1.638 | 0.0019 to 0.0020 |
| Si–Se | 30 | 2.274 | 0.0001 | 0.0020 | 0.0028 | 2.259 to 2.295 | 0.0026 to 0.0030 |
| Si–Sn from 3.13 Å | 1 | 3.135 | 0.0000 | 0.0024 | 0.0054 | 3.135 to 3.135 | 0.0054 to 0.0054 |
| Si–Sn from 3.53 Å | 10 | 3.637 | 0.0051 | 0.0030 | 0.0093 | 3.534 to 3.762 | 0.0085 to 0.0100 |
| Sn–Se | 24 | 2.539 | 0.0001 | 0.0015 | 0.0032 | 2.525 to 2.569 | 0.0029 to 0.0036 |

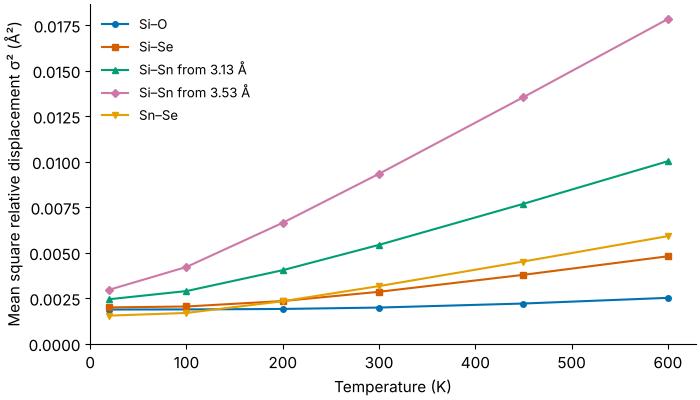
The mean σ² of each kind of near contact in F1-6. A stiff bond has a small value that rises slowly.

#### Pair distribution

Every pair within 13.5 Å adds a Gaussian of variance σ² at its distance. With ρᵢⱼ(r) the pairs of two elements per Å and per atom, each counted from both of its atoms, ρ the atoms per Å³ and w an element's weight, G(r) = Σ wᵢ·wⱼ·ρᵢⱼ(r)/(⟨w⟩²·r) − 4πr·ρ. Here ρ = 1/26.666. For X-rays w is taken as the atomic number, and for neutrons it is the natural element's scattering length in pymatgen's table. At 300 K, in 1/Å²:

| r (Å) | X-rays | neutrons |
| --- | --- | --- |
| 1.20 | −0.57 | −0.57 |
| 1.30 | −0.61 | −0.61 |
| 1.40 | −0.66 | −0.66 |
| 1.50 | −0.70 | −0.70 |
| 1.60 | −0.62 | −0.18 |
| 1.70 | −0.74 | −0.56 |
| 1.80 | −0.85 | −0.85 |
| 1.90 | −0.90 | −0.90 |
| 2.00 | −0.94 | −0.94 |
| 2.10 | −0.98 | −0.97 |
| 2.20 | −0.12 | 0.22 |
| 2.30 | 0.87 | 1.60 |
| 2.40 | −0.71 | −0.78 |
| 2.50 | 3.19 | 1.36 |
| 2.60 | 1.74 | 0.56 |
| 2.70 | −1.16 | −1.09 |
| 2.80 | −1.30 | −1.25 |
| 2.90 | −1.30 | −1.24 |
| 3.00 | −1.29 | −1.17 |
| 3.10 | −1.24 | −0.93 |
| 3.20 | −1.10 | −0.67 |
| 3.30 | −0.81 | −0.68 |
| 3.40 | −0.47 | −0.37 |
| 3.50 | 0.37 | 0.61 |
| 3.60 | 0.96 | 1.22 |
| 3.70 | 1.44 | 1.66 |
| 3.80 | 1.79 | 1.90 |
| 3.90 | 1.92 | 2.01 |
| 4.00 | 1.69 | 1.76 |
| 4.10 | 1.04 | 1.04 |
| 4.20 | 0.37 | 0.31 |
| 4.30 | 0.02 | −0.04 |
| 4.40 | −0.08 | −0.11 |
| 4.50 | 0.01 | −0.07 |
| 4.60 | 0.24 | 0.08 |
| 4.70 | 0.39 | 0.18 |
| 4.80 | 0.24 | 0.02 |
| 4.90 | −0.24 | −0.42 |
| 5.00 | −0.78 | −0.91 |
| 5.10 | −1.11 | −1.21 |
| 5.20 | −1.29 | −1.39 |
| 5.30 | −1.49 | −1.49 |
| 5.40 | −1.62 | −1.49 |
| 5.50 | −1.52 | −1.36 |
| 5.60 | −1.16 | −1.14 |
| 5.70 | −0.71 | −0.82 |
| 5.80 | −0.27 | −0.35 |
| 5.90 | 0.33 | 0.34 |
| 6.00 | 0.98 | 1.01 |
| 6.10 | 1.36 | 1.32 |
| 6.20 | 1.35 | 1.23 |
| 6.30 | 0.98 | 0.84 |
| 6.40 | 0.48 | 0.37 |
| 6.50 | 0.12 | 0.04 |
| 6.60 | −0.06 | −0.09 |
| 6.70 | −0.13 | −0.13 |
| 6.80 | −0.18 | −0.13 |
| 6.90 | −0.19 | −0.06 |
| 7.00 | −0.16 | 0.04 |
| 7.10 | −0.11 | 0.10 |
| 7.20 | 0.02 | 0.20 |
| 7.30 | 0.33 | 0.46 |
| 7.40 | 0.77 | 0.87 |
| 7.50 | 1.15 | 1.24 |
| 7.60 | 1.31 | 1.39 |
| 7.70 | 1.23 | 1.27 |
| 7.80 | 0.93 | 0.89 |
| 7.90 | 0.44 | 0.33 |
| 8.00 | −0.12 | −0.25 |

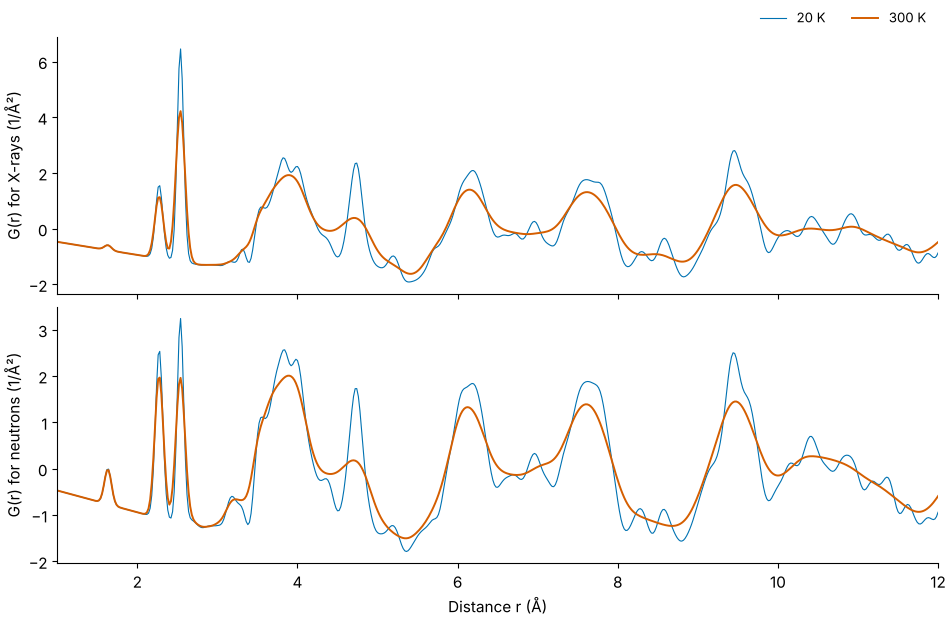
The reduced pair distribution function of F1-6 at 20 and 300 K, weighted for X-rays and for neutrons. The peaks' widths come from harmonic vibration alone, with no instrument's blur.

#### Kinetic energies and isotopes

An atom's kinetic energy K is half of its share of every mode's energy, and its mean force constant is its mass times its mean square angular frequency. K exceeds the classical 3kT/2 by an amount that, when hot, goes as the force constant over the mass, so among one element's sites the stiffest draws the heavy isotopes most. Modes too soft to count elsewhere are given their classical energy here. For a nominal isotope one unit heavier than the element's mean mass m, whether or not it has one, ln β = (K/kT − 3/2)/(m + 1), to first order in the mass. For the first site below at 300 K that is (60.526/25.852 − 1.5)/(16.00 + 1) = 49.49×10⁻³. Between two phases at equilibrium the difference of their 1000 ln β is the vibrational part of the fractionation, per thousand. In the heaviest elements the nucleus's size matters more.

| Element | Atoms | Nearest neighbour (Å) | K at 20 K (meV) | K at 300 K | K at 600 K | Force constant (N/m) | 1000 ln β at 300 K | At 600 K |
| --- | --- | --- | --- | --- | --- | --- | --- | --- |
| O | 1 | 1.628 | 47.565 | 60.526 | 90.305 | 347 | 49.49 | 14.51 |
| O | 1 | 1.628 | 47.607 | 60.554 | 90.323 | 348 | 49.55 | 14.53 |
| O | 1 | 1.635 | 46.190 | 59.544 | 89.692 | 330 | 47.25 | 13.81 |
| Si | 1 | 1.637 | 44.587 | 57.245 | 87.909 | 483 | 24.56 | 6.88 |
| Si | 1 | 2.274 | 35.279 | 50.034 | 83.494 | 270 | 14.97 | 3.95 |
| Si | 1 | 2.280 | 35.203 | 49.907 | 83.413 | 266 | 14.80 | 3.89 |
| Si | 1 | 1.628 | 45.035 | 57.582 | 88.140 | 495 | 25.01 | 7.04 |
| Si | 1 | 1.638 | 39.998 | 53.642 | 85.692 | 376 | 19.77 | 5.41 |
| Si | 1 | 2.275 | 34.950 | 49.814 | 83.368 | 264 | 14.68 | 3.86 |
| Si | 1 | 1.635 | 40.184 | 53.707 | 85.728 | 377 | 19.86 | 5.43 |
| Si | 1 | 2.270 | 35.155 | 49.926 | 83.427 | 266 | 14.83 | 3.90 |
| Si | 1 | 2.275 | 35.151 | 49.927 | 83.427 | 266 | 14.83 | 3.90 |
| Se | 1 | 2.532 | 12.810 | 40.624 | 78.492 | 118 | 0.89 | 0.23 |
| Se | 1 | 2.537 | 13.074 | 40.686 | 78.524 | 122 | 0.92 | 0.23 |
| Se | 1 | 2.536 | 13.008 | 40.655 | 78.507 | 120 | 0.91 | 0.23 |
| Se | 1 | 2.261 | 13.750 | 40.990 | 78.689 | 143 | 1.07 | 0.27 |
| Se | 1 | 2.279 | 13.262 | 40.861 | 78.620 | 134 | 1.01 | 0.26 |
| Se | 1 | 2.274 | 14.256 | 41.263 | 78.837 | 162 | 1.20 | 0.31 |
| Se | 1 | 2.259 | 14.270 | 41.342 | 78.881 | 168 | 1.24 | 0.32 |
| Se | 1 | 2.275 | 13.363 | 40.894 | 78.638 | 136 | 1.02 | 0.26 |
| Se | 1 | 2.278 | 13.985 | 41.155 | 78.779 | 155 | 1.15 | 0.30 |
| Se | 1 | 2.538 | 13.043 | 40.683 | 78.522 | 122 | 0.92 | 0.23 |
| Se | 1 | 2.288 | 13.489 | 40.927 | 78.655 | 139 | 1.04 | 0.27 |
| Se | 1 | 2.264 | 13.591 | 40.945 | 78.666 | 140 | 1.05 | 0.27 |
| Se | 1 | 2.269 | 13.420 | 40.904 | 78.644 | 137 | 1.03 | 0.26 |
| Se | 1 | 2.261 | 14.195 | 41.327 | 78.873 | 167 | 1.23 | 0.32 |
| Se | 1 | 2.262 | 13.899 | 41.194 | 78.803 | 158 | 1.17 | 0.30 |
| Se | 1 | 2.274 | 14.072 | 41.172 | 78.788 | 156 | 1.16 | 0.30 |
| Se | 1 | 2.275 | 13.267 | 40.878 | 78.630 | 135 | 1.02 | 0.26 |
| Se | 1 | 2.280 | 13.777 | 41.017 | 78.702 | 145 | 1.08 | 0.28 |
| Se | 1 | 2.530 | 12.751 | 40.624 | 78.492 | 118 | 0.89 | 0.23 |
| Se | 1 | 2.262 | 14.058 | 41.030 | 78.708 | 145 | 1.09 | 0.28 |
| Se | 1 | 2.537 | 13.110 | 40.674 | 78.517 | 121 | 0.92 | 0.23 |
| Se | 1 | 2.261 | 14.596 | 41.328 | 78.868 | 166 | 1.23 | 0.32 |
| Se | 1 | 2.270 | 13.420 | 40.923 | 78.653 | 138 | 1.04 | 0.27 |
| Se | 1 | 2.263 | 14.426 | 41.368 | 78.893 | 169 | 1.25 | 0.32 |
| Se | 1 | 2.277 | 14.139 | 41.226 | 78.818 | 160 | 1.18 | 0.31 |
| Se | 1 | 2.276 | 13.594 | 40.916 | 78.648 | 138 | 1.03 | 0.26 |
| Se | 1 | 2.275 | 13.212 | 40.850 | 78.615 | 134 | 1.00 | 0.26 |
| Sn | 1 | 2.536 | 13.826 | 40.987 | 78.679 | 212 | 0.71 | 0.18 |
| Sn | 1 | 2.532 | 13.733 | 40.954 | 78.661 | 209 | 0.70 | 0.18 |
| Sn | 1 | 2.533 | 13.848 | 40.995 | 78.683 | 213 | 0.72 | 0.18 |
| Sn | 1 | 2.539 | 13.704 | 40.910 | 78.639 | 205 | 0.69 | 0.18 |
| Sn | 1 | 2.530 | 13.864 | 40.981 | 78.676 | 212 | 0.71 | 0.18 |
| Sn | 1 | 2.525 | 13.867 | 41.006 | 78.690 | 215 | 0.72 | 0.18 |

### Limits

The motion is harmonic, so the peaks are symmetric. These values have no error bar of their own. No separate long-range electric term is added to the phonons, so the splitting of longitudinal from transverse optical modes is missing at Γ and rough near it.

## Optical properties of Si3Sn2Se9O in polymorph F1-6

It is one ordered structure, in space group P1.

#### Set-up

The cell has 45 atoms, and these vectors in Å, which fix the axes x, y and z and all fractional coordinates: a₁ = (4.7679, -0.0028, 0.0045); a₂ = (-2.2428, 15.5576, -0.0563); a₃ = (-0.5897, -7.8914, 16.6489). The ground state is that of r²SCAN+rVV10 in VASP, at 600 eV on a 4×2×1 mesh, with 300 valence electrons.

```
       N       E                     dE             d eps       ncg     rms          rms(c)
DAV:   1    -0.653965905988E+03   -0.65397E+03   -0.74510E+00  3832   0.134E+01    0.470E+00
DAV:   2    -0.653905681819E+03    0.60224E-01   -0.84629E-01  4520   0.687E+00    0.371E+00
DAV:   3    -0.653931639295E+03   -0.25957E-01   -0.46060E-01  4376   0.260E+00    0.671E-01
DAV:   4    -0.653915407700E+03    0.16232E-01   -0.99581E-02  4232   0.184E+00    0.479E-01
DAV:   5    -0.653915938774E+03   -0.53107E-03   -0.15343E-02  4520   0.666E-01    0.149E-01
DAV:   6    -0.653915870078E+03    0.68696E-04   -0.12957E-03  4432   0.276E-01    0.981E-02
DAV:   7    -0.653915691478E+03    0.17860E-03   -0.44127E-04  3992   0.124E-01    0.407E-02
DAV:   8    -0.653915715494E+03   -0.24017E-04   -0.60662E-05  2536   0.756E-02    0.205E-02
DAV:   9    -0.653915630648E+03    0.84846E-04   -0.44761E-05  2472   0.666E-02    0.979E-03
DAV:  10    -0.653915657438E+03   -0.26790E-04   -0.10663E-05  2016   0.544E-02    0.450E-03
DAV:  11    -0.653915656045E+03    0.13931E-05   -0.92080E-06  1968   0.407E-02
   1 F= -.65391566E+03 E0= -.65391566E+03  d E =-.247114E-11
```

Its density was then held while many empty bands were found on other meshes. ε₂ is the sum of the squared dipoles of all the vertical transitions at each energy, broadened by Gaussians of 0.1 eV, since tetrahedra need too much memory in so large a cell. This treats electrons and holes as independent, so it has no excitons, no local fields and no transitions that need a phonon. These are the optical run's main settings.

```
ENCUT = 600
NBANDS = 491
ISMEAR = 0
SIGMA = 0.1
METAGGA = R2SCAN
LUSE_VDW = True
BPARAM = 11.95
CPARAM = 0.0093
ICHARG = 11
LOPTICS = True
OMEGAMAX = 120
NEDOS = 12001
CSHIFT = 1e-06
```

#### Convergence

Both meshes are moved off Γ by half a step, along each axis that has more than one point. A point that lies right on a light band's edge gives that edge too much weight, and here the edge is at Γ.

On the 5×2×1 mesh VASP's real part begins with the static tensor:

```
  frequency dependent      REAL DIELECTRIC FUNCTION (independent particle, no local field effects) density-density
     E(ev)        X           Y           Z
    0.000000    5.864876    6.959697    6.391595
```

On the 7×3×2 mesh VASP's real part begins with the static tensor:

```
  frequency dependent      REAL DIELECTRIC FUNCTION (independent particle, no local field effects) density-density
     E(ev)        X           Y           Z
    0.000000    5.876024    6.952677    6.366164
```

| Mesh | Distinct points | Bands | Complete to (eV) | Least direct gap (eV) | ε₁(0) along x | Along y | Along z | Mean |
| --- | --- | --- | --- | --- | --- | --- | --- | --- |
| 5×2×1 | 5 | 496 | 22.97 | 1.964 | 5.864 | 6.958 | 6.390 | 6.404 |
| 7×3×2 | 21 | 496 | 22.86 | 1.889 | 5.875 | 6.951 | 6.365 | 6.397 |

A run is complete up to its top band's lowest level, measured from the valence top. VASP rounds the number of bands up to suit its processors, so two meshes can have unlike numbers. The finer mesh is the one used from here on. As a check, the static limit was also summed directly from the dipoles at the mesh's points, as ε = 1 + (8π e²/V) Σ w r²/ΔE, where r² is the squared dipole as a mean over x, y and z, with e² = 14.400 eV Å, V = 1232.85 Å³ and w each point's weight with its spins. That gives 6.397, against 6.398 from VASP. Up to 20 eV, where both runs are complete, this sum is 6.365 on the coarser mesh and 6.357 on the finer. The table shows how this sum and the oscillator strengths build up with the transitions' energy.

| Up to (eV) | ε₁(0) so far | Electrons' worth of strength |
| --- | --- | --- |
| 2 | 1.033 | 0.11 |
| 3 | 1.598 | 3.47 |
| 4 | 2.201 | 10.19 |
| 5 | 3.097 | 26.53 |
| 6 | 4.029 | 51.75 |
| 7 | 4.760 | 79.16 |
| 8 | 5.298 | 106.09 |
| 9 | 5.661 | 129.39 |
| 10 | 5.897 | 148.27 |
| 12 | 6.140 | 173.96 |
| 14 | 6.248 | 189.98 |
| 16 | 6.305 | 201.24 |
| 18 | 6.337 | 209.64 |
| 20 | 6.357 | 216.10 |
| 22 | 6.370 | 221.01 |
| 24 | 6.378 | 224.59 |
| 26 | 6.382 | 227.23 |
| 28 | 6.386 | 229.89 |
| 30 | 6.388 | 231.00 |
| all | 6.397 | 242.50 |

A complete set of bands would give about the cell's 300 electrons, so 58 are missing, all in transitions above 22.86 eV. One electron's strength at the energy ΔE adds (4π e² ħ²/mV)/ΔE² = 1.12 eV²/ΔE² to the static permittivity. So the permittivity here is too low, by at most 58 × 1.12/22.86² = 0.12, and by less as far as those transitions lie higher.

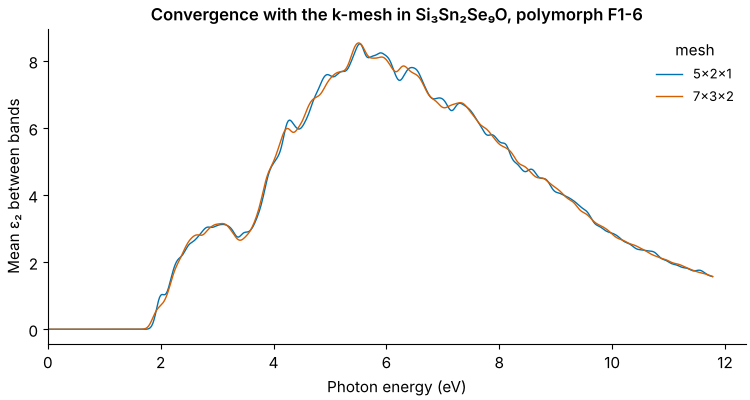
The mean ε₂ of transitions between bands on each k-mesh, as calculated, with no shift and no further smoothing.

#### The gap

The band edges were sought on the finer mesh and in a further run at the held density, at Γ and at the band edges' own points. These are VASP's levels in eV round the gap, where the edges and the least direct gap lie.

```
 k-point    18 :       0.5000   -0.1667    0.2500
  band No.  band energies     occupation
    149       1.7039      2.00000
    150       1.7662      2.00000
    151       3.7029      0.00000
    152       3.8696      0.00000
 k-point     3 :       0.0000    0.0000    0.0000
  band No.  band energies     occupation
    149       1.4895      2.00000
    150       1.6516      2.00000
    151       3.4491      0.00000
    152       3.8035      0.00000
```

So r²SCAN+rVV10 has the valence top at (0.5, -0.167, 0.25) and the conduction bottom at Γ, and its gap is 3.4491 − 1.7662 = 1.683 eV. The least direct gap is 1.798 eV, at Γ.

A semilocal functional tends to make gaps too narrow, so the levels were calculated again in the hybrid HSE06. A gap needs fewer k-points than a spectrum does. It was run at 500 eV on a 4×1×1 mesh, with the band edges' own points added at no weight where the mesh lacks them. r²SCAN was run first with the same settings and no rVV10, to give the starting orbitals and a gap to compare with.

```
 k-point     4 :       0.4000    0.0000    0.5000
  band No.  band energies     occupation
    149       1.6909      2.00000
    150       1.7721      2.00000
    151       3.7168      0.00000
    152       3.9400      0.00000
 k-point     1 :       0.0000    0.0000    0.0000
  band No.  band energies     occupation
    149       1.4981      2.00000
    150       1.6608      2.00000
    151       3.4829      0.00000
    152       3.8276      0.00000
```

Its gap is 3.4829 − 1.7721 = 1.711 eV, and its least direct gap among these few points 1.822 eV. The hybrid then took these settings and cycles.

```
ENCUT = 500
NBANDS = 176
GGA = PE
LHFCALC = True
HFSCREEN = 0.20787
PRECFOCK = Fast
```

```
       N       E                     dE             d eps       ncg     rms          rms(c)
DAV:   1    -0.253992089193E+03   -0.25399E+03   -0.70869E+00  2384   0.127E+01    0.203E+00
DAV:   2    -0.254091550531E+03   -0.99461E-01   -0.78372E-01  2720   0.365E+00    0.205E+00
DAV:   3    -0.254084105287E+03    0.74452E-02   -0.43045E-02  2448   0.113E+00    0.171E+00
DAV:   4    -0.254079970700E+03    0.41346E-02   -0.17926E-02  2200   0.509E-01    0.133E+00
DAV:   5    -0.254079631752E+03    0.33895E-03   -0.74421E-03  1864   0.407E-01    0.103E+00
DAV:   6    -0.254079700738E+03   -0.68986E-04   -0.15827E-03  1048   0.376E-01    0.782E-01
DAV:   7    -0.254080034212E+03   -0.33347E-03   -0.41305E-03  1112   0.470E-01
   1 F= -.25408003E+03 E0= -.25408003E+03  d E =-.380293E-11
```

These are its levels at every point that was run.

```
 k-point     1 :       0.0000    0.0000    0.0000
  band No.  band energies     occupation
    149       1.1612      2.00000
    150       1.3254      2.00000
    151       3.7046      0.00000
    152       4.0844      0.00000
 k-point     2 :       0.2500    0.0000    0.0000
  band No.  band energies     occupation
    149       1.2985      2.00000
    150       1.3371      2.00000
    151       3.9904      0.00000
    152       4.0984      0.00000
 k-point     3 :       0.5000    0.0000    0.0000
  band No.  band energies     occupation
    149       1.3298      2.00000
    150       1.4192      2.00000
    151       4.0095      0.00000
    152       4.1317      0.00000
 k-point     4 :       0.4000    0.0000    0.5000
  band No.  band energies     occupation
    149       1.3304      2.00000
    150       1.4208      2.00000
    151       3.9788      0.00000
    152       4.1934      0.00000
```

The valence top lies at (0.4, 0, 0.5) and the conduction bottom at Γ, so the gap is 3.7046 − 1.4208 = 2.284 eV. Among these points the least direct gap is 2.379 eV, at Γ. At the same settings the hybrid thus changes the gap by +0.573 eV. Those settings, with no rVV10, a lower cutoff and fewer points, take the gap from r²SCAN+rVV10's 1.683 to 1.711 eV, which no error bar here covers. Against the gap of the spectrum's own bands, HSE06's lies 2.2838 − 1.6829 = 0.6009 eV higher. Moving all their empty levels up by that puts their least direct gap at 1.798 + 0.601 = 2.40 eV.

For an error bar both were run again on a 3×1×1 mesh. First r²SCAN, then HSE06:

```
 k-point     3 :       0.4000    0.0000    0.5000
  band No.  band energies     occupation
    149       1.6918      2.00000
    150       1.7728      2.00000
    151       3.7166      0.00000
    152       3.9403      0.00000
 k-point     1 :       0.0000    0.0000    0.0000
  band No.  band energies     occupation
    149       1.4987      2.00000
    150       1.6619      2.00000
    151       3.4828      0.00000
    152       3.8282      0.00000
```

```
 k-point     3 :       0.4000    0.0000    0.5000
  band No.  band energies     occupation
    149       1.3313      2.00000
    150       1.4215      2.00000
    151       3.9795      0.00000
    152       4.1943      0.00000
 k-point     1 :       0.0000    0.0000    0.0000
  band No.  band energies     occupation
    149       1.1617      2.00000
    150       1.3253      2.00000
    151       3.7059      0.00000
    152       4.0855      0.00000
```

Here the gaps are 3.4828 − 1.7728 = 1.710 eV and 3.7059 − 1.4215 = 2.284 eV, so the hybrid's change is +0.574 eV. HSE06's gaps on the two meshes differ by |2.2838 − 2.2844| = 0.0006 eV.

Heavy atoms' orbitals make up part of the band edges, so r²SCAN was also run with spinors and spin–orbit coupling, self-consistently on a 3×1×1 mesh with the band edges' own points added. These are the edges without the coupling, and then with it, where each level holds one electron.

```
 k-point     3 :       0.4000    0.0000    0.5000
  band No.  band energies     occupation
    149       1.6918      2.00000
    150       1.7728      2.00000
    151       3.7166      0.00000
    152       3.9404      0.00000
 k-point     1 :       0.0000    0.0000    0.0000
  band No.  band energies     occupation
    149       1.4987      2.00000
    150       1.6619      2.00000
    151       3.4829      0.00000
    152       3.8282      0.00000
```

```
 k-point     4 :       0.4000    0.0000    0.5000
  band No.  band energies     occupation
    297       1.6879      1.00000
    298       1.7021      1.00000
    299       1.7733      1.00000
    300       1.7776      1.00000
    301       3.7172      0.00000
    302       3.7224      0.00000
    303       3.9264      0.00000
    304       3.9391      0.00000
 k-point     1 :       0.0000    0.0000    0.0000
  band No.  band energies     occupation
    297       1.5304      1.00000
    298       1.5304      1.00000
    299       1.6989      1.00000
    300       1.6989      1.00000
    301       3.4867      0.00000
    302       3.4867      0.00000
    303       3.8302      0.00000
    304       3.8302      0.00000
```

The gap goes from 3.4829 − 1.7728 = 1.710 eV to 3.4867 − 1.7776 = 1.709 eV, a change of -0.001 eV. Added to HSE06's gap, that gives 2.28 eV. The spectrum below leaves the coupling out.

#### Which transitions are allowed

A transition's oscillator strength along an axis is f = ΔE |r|² / (ħ²/2m), with r the dipole between its two states, read from VASP's file WAVEDER. It is added up over degenerate levels, for one spin. ħ²/2m is 3.810 eV Å². Here and below, physical constants are CODATA's. V1 is the highest filled band and C1 the lowest empty one. Here a transition counts as allowed if f reaches 0.05 along some axis, as forbidden if it stays under 0.001, and as weak in between. These are the lowest at the points of the further run, among those from at most the 11 highest filled bands to at most the 7 lowest empty ones, with r²SCAN+rVV10's own energies.

At (0.071, -0.167, 0.25):

| ΔE (eV) | From | To | r² along x, y, z (Å²) | f along x | f along y | f along z | Kind |
| --- | --- | --- | --- | --- | --- | --- | --- |
| 1.889 | V1 (Se p 93%) | C1 (Se p 58% and Sn s 23%) | 1.1448, 0.1846, 0.6414 | 0.5677 | 0.0916 | 0.3181 | allowed |
| 2.045 | V2 (Se p 94%) | C1 (Se p 58% and Sn s 23%) | 0.0007, 0.0036, 0.0688 | 0.0004 | 0.0020 | 0.0369 | weak |
| 2.087 | V3 (Se p 95%) | C1 (Se p 58% and Sn s 23%) | 0.0237, 0.0396, 0.0742 | 0.0130 | 0.0217 | 0.0406 | weak |
| 2.162 | V1 (Se p 93%) | C2 (Se p 61% and Sn s 27%) | 0.3041, 0.0411, 0.0967 | 0.1726 | 0.0233 | 0.0549 | allowed |
| 2.167 | V4 (Se p 94%) | C1 (Se p 58% and Sn s 23%) | 0.0251, 0.0839, 0.0091 | 0.0143 | 0.0478 | 0.0052 | weak |
| 2.201 | V5 (Se p 94%) | C1 (Se p 58% and Sn s 23%) | 0.0046, 0.0413, 0.1279 | 0.0027 | 0.0238 | 0.0739 | allowed |
| 2.229 | V1 (Se p 93%) | C3 (Se p 63% and Sn s 24%) | 0.0901, 0.0187, 0.0241 | 0.0527 | 0.0109 | 0.0141 | allowed |
| 2.270 | V6 (Se p 95%) | C1 (Se p 58% and Sn s 23%) | 0.0467, 0.0117, 0.0255 | 0.0278 | 0.0070 | 0.0152 | weak |
| 2.289 | V7 (Se p 95%) | C1 (Se p 58% and Sn s 23%) | 0.0242, 0.0463, 0.0312 | 0.0146 | 0.0278 | 0.0187 | weak |
| 2.300 | V8 (Se p 94%) | C1 (Se p 58% and Sn s 23%) | 0.1762, 0.2151, 0.0374 | 0.1064 | 0.1298 | 0.0226 | allowed |
| 2.317 | V2 (Se p 94%) | C2 (Se p 61% and Sn s 27%) | 0.0929, 0.0202, 0.0112 | 0.0565 | 0.0123 | 0.0068 | allowed |
| 2.359 | V3 (Se p 95%) | C2 (Se p 61% and Sn s 27%) | 0.0358, 0.0207, 0.0163 | 0.0222 | 0.0128 | 0.0101 | weak |

At (0.4, 0, 0.5):

| ΔE (eV) | From | To | r² along x, y, z (Å²) | f along x | f along y | f along z | Kind |
| --- | --- | --- | --- | --- | --- | --- | --- |
| 1.929 | V1 (Se p 95%) | C1 (Se p 59% and Sn s 26%) | 0.0568, 0.0217, 0.0133 | 0.0288 | 0.0110 | 0.0067 | weak |
| 2.012 | V2 (Se p 94%) | C1 (Se p 59% and Sn s 26%) | 0.0006, 0.0096, 0.0048 | 0.0003 | 0.0051 | 0.0025 | weak |
| 2.114 | V3 (Se p 94%) | C1 (Se p 59% and Sn s 26%) | 0.0320, 0.0211, 0.0043 | 0.0178 | 0.0117 | 0.0024 | weak |
| 2.131 | V4 (Se p 93%) | C1 (Se p 59% and Sn s 26%) | 0.0660, 0.0072, 0.0723 | 0.0369 | 0.0040 | 0.0404 | weak |
| 2.157 | V1 (Se p 95%) | C2 (Se p 61% and Sn s 25%) | 0.1652, 0.0828, 0.0043 | 0.0935 | 0.0469 | 0.0024 | allowed |
| 2.170 | V1 (Se p 95%) | C3 (Se p 61% and Sn s 24%) | 0.0738, 0.0087, 0.0189 | 0.0420 | 0.0050 | 0.0108 | weak |
| 2.236 | V1 (Se p 95%) | C4 (Se p 64% and Sn s 24%) | 0.0431, 0.0465, 0.0369 | 0.0253 | 0.0273 | 0.0217 | weak |
| 2.240 | V2 (Se p 94%) | C2 (Se p 61% and Sn s 25%) | 0.0198, 0.0161, 0.0009 | 0.0116 | 0.0095 | 0.0005 | weak |
| 2.253 | V2 (Se p 94%) | C3 (Se p 61% and Sn s 24%) | 0.0603, 0.0114, 0.0455 | 0.0357 | 0.0067 | 0.0269 | weak |
| 2.280 | V1 (Se p 95%) | C5 (Se p 61% and Sn s 25%) | 0.0525, 0.0160, 0.0161 | 0.0314 | 0.0096 | 0.0096 | weak |
| 2.288 | V5 (Se p 93%) | C1 (Se p 59% and Sn s 26%) | 0.0412, 0.0049, 0.0076 | 0.0247 | 0.0029 | 0.0046 | weak |
| 2.319 | V2 (Se p 94%) | C4 (Se p 64% and Sn s 24%) | 0.0140, 0.0585, 0.0228 | 0.0086 | 0.0356 | 0.0139 | weak |

At Γ:

| ΔE (eV) | From | To | r² along x, y, z (Å²) | f along x | f along y | f along z | Kind |
| --- | --- | --- | --- | --- | --- | --- | --- |
| 1.798 | V1 (Se p 94%) | C1 (Se p 54%, Sn s 22% and Se s 13%) | 2.3967, 0.0704, 0.4819 | 1.1307 | 0.0332 | 0.2273 | allowed |
| 1.960 | V2 (Se p 95%) | C1 (Se p 54%, Sn s 22% and Se s 13%) | 0.0570, 0.0587, 0.6526 | 0.0293 | 0.0302 | 0.3357 | allowed |
| 1.996 | V3 (Se p 94%) | C1 (Se p 54%, Sn s 22% and Se s 13%) | 0.0188, 0.2523, 0.2432 | 0.0098 | 0.1322 | 0.1274 | allowed |
| 2.083 | V4 (Se p 94%) | C1 (Se p 54%, Sn s 22% and Se s 13%) | 0.2857, 0.3367, 0.1341 | 0.1562 | 0.1841 | 0.0733 | allowed |
| 2.112 | V5 (Se p 94%) | C1 (Se p 54%, Sn s 22% and Se s 13%) | 0.0003, 0.0147, 0.3000 | 0.0002 | 0.0081 | 0.1663 | allowed |
| 2.152 | V1 (Se p 94%) | C2 (Se p 61% and Sn s 26%) | 0.5300, 0.0233, 0.0365 | 0.2993 | 0.0132 | 0.0206 | allowed |
| 2.168 | V6 (Se p 94%) | C1 (Se p 54%, Sn s 22% and Se s 13%) | 0.0033, 0.5060, 0.0833 | 0.0019 | 0.2879 | 0.0474 | allowed |
| 2.201 | V7 (Se p 96%) | C1 (Se p 54%, Sn s 22% and Se s 13%) | 0.1552, 0.0230, 0.0870 | 0.0896 | 0.0133 | 0.0503 | allowed |
| 2.216 | V8 (Se p 96%) | C1 (Se p 54%, Sn s 22% and Se s 13%) | 0.1593, 0.1408, 0.0166 | 0.0926 | 0.0819 | 0.0097 | allowed |
| 2.233 | V1 (Se p 94%) | C3 (Se p 64% and Sn s 25%) | 0.0009, 0.0003, 0.0000 | 0.0005 | 0.0002 | 0.0000 | forbidden |
| 2.295 | V9 (Se p 94%) | C1 (Se p 54%, Sn s 22% and Se s 13%) | 0.0730, 0.3342, 0.1859 | 0.0440 | 0.2013 | 0.1120 | allowed |
| 2.314 | V2 (Se p 95%) | C2 (Se p 61% and Sn s 26%) | 0.2751, 0.0000, 0.1031 | 0.1671 | 0.0000 | 0.0626 | allowed |

The lowest transition, at Γ, goes from Se p 94% to Se p 54%, Sn s 22% and Se s 13%. It is allowed, with f = 1.131 along x.

#### The spectrum

These are rows of VASP's imaginary part, every 0.1 eV and then every 0.5, on the 7×3×2 mesh, from just under the gap, before any shift.

```
  frequency dependent IMAGINARY DIELECTRIC FUNCTION (independent particle, no local field effects) density-density
     E(ev)      X         Y         Z
    1.500000    0.000000    0.000000    0.000000
    1.600000    0.000072    0.000011    0.000041
    1.700000    0.009528    0.001469    0.005453
    1.800000    0.197521    0.031881    0.117053
    1.900000    0.780870    0.165528    0.512713
    2.000000    1.040318    0.361654    0.788163
    2.100000    1.339438    0.636205    0.929486
    2.200000    2.055396    1.154563    1.254760
    2.300000    2.451502    1.851346    1.608895
    2.400000    2.559799    2.554726    1.820095
    2.500000    2.773745    3.256233    1.816462
    2.600000    2.744750    3.785588    1.844319
    2.700000    2.717656    3.901583    1.837039
    2.800000    2.790368    3.886606    1.997452
    2.900000    2.989898    3.977421    2.187901
    3.000000    3.277163    3.796590    2.385242
    3.100000    3.571157    3.323089    2.567529
    3.200000    3.475469    3.116764    2.535897
    3.300000    2.885216    3.142637    2.402745
    3.400000    2.401660    3.218098    2.341878
    3.500000    2.288410    3.279085    2.688851
    3.600000    2.573141    3.309090    3.055861
    3.700000    2.993135    3.595839    3.587740
    3.800000    3.394774    4.357840    4.236326
    3.900000    3.617584    5.647656    4.626437
    4.000000    3.685924    6.626587    4.676777
    4.100000    3.928075    7.733811    4.781608
    4.200000    4.026141    8.710298    5.021229
    4.300000    3.964146    8.806103    4.958945
    4.400000    4.239705    8.793113    4.784280
    4.500000    4.706017    8.765449    5.075196
    4.600000    5.270462    8.730689    5.758846
    4.700000    5.744434    8.553849    6.264773
    4.800000    5.829750    8.433557    6.577306
    4.900000    5.808940    8.716099    7.090806
    5.000000    5.706504    9.073141    7.659686
    5.100000    5.392723    9.555857    7.947297
    5.200000    5.070908    9.699769    8.261490
    5.300000    5.137909    9.709511    8.559884
    5.400000    5.371357   10.415012    9.001176
    5.500000    5.531846   10.885260    9.206460
    5.600000    5.740185   10.167383    9.152714
    5.700000    5.859020    9.428683    9.036100
    5.800000    5.904977    9.364227    8.975564
    5.900000    5.852318    9.338543    9.176172
    6.000000    5.875612    8.992913    9.219027
    6.100000    5.648013    8.694918    9.000363
    6.200000    5.743290    8.414929    8.960494
    6.300000    6.062464    8.180729    9.281788
    6.400000    6.018558    7.790007    9.405617
    6.500000    5.910063    7.425388    9.491651
    6.600000    5.724173    7.262640    9.406268
    6.700000    5.629495    6.906923    8.896468
    6.800000    5.746039    6.656852    8.284436
    6.900000    5.798860    6.664458    7.815889
    7.000000    5.721358    6.561587    7.592790
    7.100000    5.720517    6.495205    7.710696
    7.200000    5.782519    6.529720    7.824289
    7.300000    5.859804    6.604454    7.832755
    7.400000    5.885976    6.334639    7.808553
    7.500000    5.820488    6.005175    7.549784
    7.600000    5.703504    5.796148    7.201911
    7.700000    5.539664    5.626893    6.964671
    7.800000    5.421285    5.646102    6.700287
    7.900000    5.183711    5.549702    6.437721
    8.000000    5.097983    5.322826    6.168030
    8.100000    5.229761    5.065208    5.956662
    8.200000    5.315383    4.799957    5.763235
    8.300000    5.094960    4.553059    5.491888
    8.400000    5.018062    4.488357    5.185095
    8.500000    4.970112    4.517906    4.872131
    8.600000    4.843921    4.327315    4.645090
    8.700000    4.805084    4.135829    4.599155
    8.800000    4.873898    4.007201    4.564200
    8.900000    4.908505    3.751073    4.376567
    9.000000    4.985369    3.553888    4.125728
    9.100000    4.911814    3.396964    3.924907
    9.200000    4.701534    3.291249    3.742362
    9.300000    4.711074    3.183381    3.527788
    9.400000    4.508657    3.031917    3.291358
    9.500000    4.326038    2.926223    3.160221
    9.600000    4.138785    2.883068    3.027499
    9.700000    3.906931    2.791136    2.843266
    9.800000    3.798516    2.712485    2.754380
    9.900000    3.687363    2.635780    2.636637
   10.000000    3.463933    2.578791    2.468335
   10.100000    3.309681    2.478914    2.357947
   10.200000    3.250659    2.390033    2.303912
   10.300000    3.149485    2.344176    2.169444
   10.400000    3.090513    2.298320    2.113807
   10.500000    3.041522    2.179661    2.056398
   10.600000    2.971942    2.091557    1.934808
   10.700000    2.854319    2.010010    1.825625
   10.800000    2.805080    1.913993    1.761443
   10.900000    2.761304    1.833549    1.705194
   11.000000    2.667258    1.772228    1.680135
   11.100000    2.547739    1.727985    1.629796
   11.200000    2.493011    1.689048    1.586750
   11.300000    2.428840    1.627054    1.497993
   11.400000    2.346082    1.545813    1.441565
   11.500000    2.277365    1.480434    1.395748
   11.600000    2.256682    1.437489    1.322305
   11.700000    2.190743    1.414468    1.276589
   12.000000    1.908787    1.280014    1.206333
   12.500000    1.574180    1.123853    1.109575
   13.000000    1.325762    0.898827    0.921909
   13.500000    1.159163    0.828098    0.815364
   14.000000    0.958799    0.693834    0.697962
   14.500000    0.859685    0.664328    0.674710
   15.000000    0.750953    0.669550    0.620754
   15.500000    0.634534    0.554962    0.536497
   16.000000    0.574065    0.523486    0.490913
   16.500000    0.514826    0.460947    0.444360
   17.000000    0.485991    0.408943    0.403784
   17.500000    0.423245    0.379916    0.376823
   18.000000    0.390792    0.344675    0.344813
   18.500000    0.348385    0.320977    0.314059
   19.000000    0.305984    0.286536    0.289953
   19.500000    0.286963    0.260194    0.266996
   20.000000    0.259348    0.236076    0.249365
   20.500000    0.231332    0.214677    0.232447
   21.000000    0.213464    0.199621    0.206036
   21.500000    0.190373    0.177459    0.183126
   22.000000    0.181662    0.161506    0.169484
   22.500000    0.164873    0.148116    0.150440
```

Every transition under 30 eV was moved up by the 0.601 eV that brings the gap to HSE06's, with its dipole kept, and ε₁ was found again. That takes the mean static permittivity from 6.40 to 5.83, with principal values from 5.33 to 6.43.

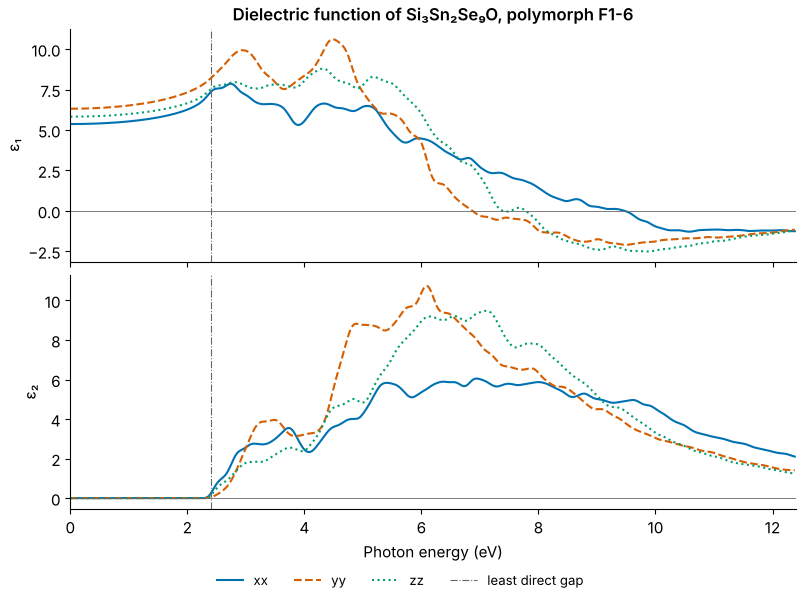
The real (top) and imaginary (bottom) diagonal parts of the dielectric tensor from independent transitions in r²SCAN+rVV10, moved up by 0.60 eV to HSE06's gap, smoothed by 0.05 eV.

The table gives the tensor that results, in the axes above, each value as a mean over 0.02 eV. The complex index is n + ik = √ε, the absorption coefficient is α = 4πk/λ, and the reflectance face on is |(√ε − 1)/(√ε + 1)|². In the table n, k and α are those of the mean of the tensor's diagonal, and R is the mean over its three principal polarisations.

| Energy (eV) | ε₁ xx | ε₁ yy | ε₁ zz | ε₁ xy | ε₁ xz | ε₁ yz | ε₂ xx | ε₂ yy | ε₂ zz | ε₂ xy | ε₂ xz | ε₂ yz | n | k | α (1/µm) | R (%) |
| --- | --- | --- | --- | --- | --- | --- | --- | --- | --- | --- | --- | --- | --- | --- | --- | --- |
| 0.0 | 5.36 | 6.31 | 5.82 | -0.02 | -0.13 | 0.26 | 0.00 | 0.00 | 0.00 | 0.00 | 0.00 | 0.00 | 2.415 | 0.000 | 0.00 | 17.1 |
| 0.5 | 5.40 | 6.36 | 5.86 | -0.02 | -0.14 | 0.26 | 0.00 | 0.00 | 0.00 | 0.00 | 0.00 | 0.00 | 2.424 | 0.000 | 0.00 | 17.3 |
| 1.0 | 5.53 | 6.51 | 5.98 | -0.01 | -0.15 | 0.28 | 0.00 | 0.00 | 0.00 | 0.00 | 0.00 | 0.00 | 2.451 | 0.000 | 0.00 | 17.6 |
| 1.4 | 5.71 | 6.73 | 6.16 | 0.00 | -0.17 | 0.30 | 0.00 | 0.00 | 0.00 | 0.00 | 0.00 | 0.00 | 2.490 | 0.000 | 0.00 | 18.2 |
| 1.5 | 5.77 | 6.80 | 6.22 | 0.00 | -0.18 | 0.30 | 0.00 | 0.00 | 0.00 | 0.00 | 0.00 | 0.00 | 2.503 | 0.000 | 0.00 | 18.4 |
| 1.6 | 5.85 | 6.88 | 6.29 | 0.00 | -0.19 | 0.31 | 0.00 | 0.00 | 0.00 | 0.00 | 0.00 | 0.00 | 2.517 | 0.000 | 0.00 | 18.6 |
| 1.7 | 5.93 | 6.97 | 6.36 | 0.01 | -0.21 | 0.32 | 0.00 | 0.00 | 0.00 | 0.00 | 0.00 | 0.00 | 2.534 | 0.000 | 0.00 | 18.8 |
| 1.8 | 6.02 | 7.07 | 6.44 | 0.01 | -0.22 | 0.32 | 0.00 | 0.00 | 0.00 | 0.00 | 0.00 | 0.00 | 2.552 | 0.000 | 0.00 | 19.0 |
| 1.9 | 6.13 | 7.19 | 6.54 | 0.02 | -0.24 | 0.33 | 0.00 | 0.00 | 0.00 | 0.00 | 0.00 | 0.00 | 2.573 | 0.000 | 0.00 | 19.3 |
| 2.0 | 6.26 | 7.32 | 6.65 | 0.03 | -0.27 | 0.34 | 0.00 | 0.00 | 0.00 | 0.00 | 0.00 | 0.00 | 2.597 | 0.000 | 0.00 | 19.7 |
| 2.1 | 6.41 | 7.48 | 6.79 | 0.05 | -0.31 | 0.35 | 0.00 | 0.00 | 0.00 | 0.00 | 0.00 | 0.00 | 2.625 | 0.000 | 0.00 | 20.0 |
| 2.2 | 6.62 | 7.66 | 6.95 | 0.07 | -0.37 | 0.35 | 0.00 | 0.00 | 0.00 | 0.00 | 0.00 | 0.00 | 2.660 | 0.000 | 0.00 | 20.5 |
| 2.3 | 6.92 | 7.89 | 7.19 | 0.12 | -0.48 | 0.34 | 0.00 | 0.00 | 0.00 | 0.00 | 0.00 | 0.00 | 2.708 | 0.000 | 0.00 | 21.2 |
| 2.4 | 7.39 | 8.19 | 7.54 | 0.21 | -0.68 | 0.30 | 0.22 | 0.04 | 0.13 | 0.08 | -0.16 | -0.06 | 2.776 | 0.024 | 0.57 | 22.1 |
| 2.5 | 7.58 | 8.54 | 7.76 | 0.19 | -0.62 | 0.36 | 0.77 | 0.16 | 0.51 | 0.25 | -0.52 | -0.20 | 2.823 | 0.085 | 2.16 | 22.8 |
| 2.6 | 7.57 | 8.90 | 7.76 | 0.07 | -0.38 | 0.55 | 1.01 | 0.36 | 0.76 | 0.32 | -0.60 | -0.28 | 2.845 | 0.125 | 3.28 | 23.1 |
| 2.7 | 7.86 | 9.32 | 7.88 | -0.04 | -0.32 | 0.73 | 1.35 | 0.64 | 0.93 | 0.34 | -0.61 | -0.21 | 2.895 | 0.168 | 4.60 | 23.8 |
| 2.8 | 7.83 | 9.72 | 7.98 | -0.12 | -0.25 | 0.87 | 2.09 | 1.15 | 1.27 | 0.28 | -0.76 | -0.12 | 2.929 | 0.256 | 7.27 | 24.5 |
| 2.9 | 7.35 | 9.93 | 7.90 | -0.14 | 0.05 | 1.01 | 2.43 | 1.83 | 1.59 | 0.25 | -0.85 | 0.02 | 2.917 | 0.334 | 9.83 | 24.5 |
| 3.0 | 7.19 | 9.93 | 7.71 | -0.17 | 0.29 | 1.11 | 2.55 | 2.55 | 1.81 | 0.26 | -0.75 | 0.20 | 2.904 | 0.397 | 12.06 | 24.5 |
| 3.1 | 6.89 | 9.68 | 7.58 | -0.30 | 0.51 | 1.18 | 2.77 | 3.26 | 1.83 | 0.26 | -0.54 | 0.52 | 2.873 | 0.456 | 14.33 | 24.3 |
| 3.2 | 6.65 | 9.14 | 7.55 | -0.37 | 0.54 | 0.96 | 2.74 | 3.78 | 1.85 | 0.06 | -0.23 | 0.81 | 2.833 | 0.493 | 15.97 | 23.9 |
| 3.3 | 6.58 | 8.57 | 7.63 | -0.21 | 0.37 | 0.77 | 2.71 | 3.88 | 1.82 | -0.07 | 0.01 | 0.84 | 2.801 | 0.501 | 16.74 | 23.7 |
| 3.4 | 6.62 | 8.31 | 7.80 | -0.05 | 0.13 | 0.68 | 2.79 | 3.89 | 2.00 | 0.02 | 0.04 | 0.98 | 2.801 | 0.516 | 17.79 | 23.8 |
| 3.5 | 6.59 | 7.96 | 7.80 | -0.11 | 0.02 | 0.38 | 2.99 | 4.00 | 2.20 | 0.16 | -0.06 | 1.08 | 2.785 | 0.550 | 19.50 | 23.9 |
| 3.6 | 6.49 | 7.54 | 7.81 | -0.17 | -0.05 | 0.12 | 3.26 | 3.77 | 2.37 | 0.08 | -0.12 | 0.94 | 2.757 | 0.568 | 20.74 | 23.8 |
| 3.7 | 6.14 | 7.53 | 7.73 | -0.04 | -0.10 | 0.01 | 3.57 | 3.32 | 2.56 | 0.13 | -0.28 | 0.75 | 2.732 | 0.577 | 21.63 | 23.5 |
| 3.8 | 5.50 | 7.83 | 7.60 | -0.15 | 0.07 | 0.00 | 3.49 | 3.13 | 2.54 | 0.33 | -0.47 | 0.51 | 2.702 | 0.565 | 21.77 | 23.1 |
| 3.9 | 5.24 | 8.10 | 7.67 | -0.36 | 0.33 | 0.18 | 2.89 | 3.15 | 2.41 | 0.27 | -0.35 | 0.41 | 2.697 | 0.523 | 20.66 | 22.7 |
| 4.0 | 5.51 | 8.36 | 8.04 | -0.41 | 0.28 | 0.25 | 2.41 | 3.21 | 2.35 | 0.12 | -0.12 | 0.44 | 2.746 | 0.484 | 19.60 | 22.9 |
| 4.1 | 6.04 | 8.60 | 8.42 | -0.32 | 0.15 | 0.31 | 2.29 | 3.28 | 2.69 | 0.08 | -0.14 | 0.45 | 2.815 | 0.489 | 20.31 | 23.7 |
| 4.2 | 6.48 | 9.03 | 8.62 | -0.35 | 0.12 | 0.29 | 2.57 | 3.31 | 3.04 | 0.16 | -0.22 | 0.46 | 2.883 | 0.516 | 21.96 | 24.7 |
| 4.3 | 6.64 | 9.70 | 8.83 | -0.47 | 0.20 | 0.37 | 2.98 | 3.57 | 3.57 | 0.13 | -0.34 | 0.32 | 2.952 | 0.571 | 24.90 | 25.8 |
| 4.4 | 6.62 | 10.46 | 8.71 | -0.54 | 0.42 | 0.62 | 3.39 | 4.35 | 4.24 | 0.07 | -0.29 | 0.27 | 3.007 | 0.664 | 29.60 | 26.9 |
| 4.5 | 6.40 | 10.66 | 8.26 | -0.66 | 0.46 | 1.00 | 3.63 | 5.63 | 4.63 | -0.05 | -0.06 | 0.42 | 3.006 | 0.770 | 35.11 | 27.4 |
| 4.6 | 6.36 | 10.41 | 8.00 | -0.62 | 0.35 | 1.22 | 3.69 | 6.64 | 4.67 | -0.27 | 0.03 | 0.89 | 2.993 | 0.836 | 38.96 | 27.5 |
| 4.7 | 6.31 | 10.06 | 7.94 | -0.50 | 0.26 | 1.29 | 3.93 | 7.71 | 4.78 | -0.36 | 0.04 | 1.43 | 2.990 | 0.915 | 43.59 | 28.0 |
| 4.8 | 6.16 | 9.07 | 7.79 | -0.44 | 0.23 | 0.83 | 4.02 | 8.72 | 5.04 | -0.41 | -0.05 | 2.24 | 2.947 | 1.005 | 48.89 | 28.3 |
| 4.9 | 6.20 | 7.90 | 7.50 | -0.29 | 0.34 | -0.06 | 3.97 | 8.84 | 4.97 | -0.48 | -0.10 | 2.28 | 2.875 | 1.031 | 51.21 | 28.2 |
| 5.0 | 6.47 | 7.34 | 7.75 | -0.20 | 0.50 | -0.47 | 4.24 | 8.75 | 4.77 | -0.38 | -0.02 | 1.99 | 2.872 | 1.031 | 52.22 | 28.5 |
| 5.1 | 6.49 | 6.80 | 8.22 | -0.23 | 0.56 | -0.73 | 4.70 | 8.76 | 5.08 | -0.42 | 0.27 | 1.80 | 2.884 | 1.071 | 55.36 | 29.2 |
| 5.2 | 6.37 | 6.40 | 8.31 | -0.07 | 0.29 | -0.98 | 5.25 | 8.73 | 5.75 | -0.41 | 0.46 | 1.57 | 2.886 | 1.140 | 60.08 | 30.0 |
| 5.3 | 5.86 | 6.00 | 8.14 | -0.03 | 0.12 | -1.12 | 5.75 | 8.56 | 6.25 | -0.27 | 0.40 | 1.27 | 2.849 | 1.203 | 64.64 | 30.3 |
| 5.4 | 5.27 | 6.01 | 7.96 | -0.10 | 0.00 | -1.15 | 5.85 | 8.44 | 6.59 | -0.17 | 0.35 | 0.97 | 2.818 | 1.235 | 67.59 | 30.3 |
| 5.5 | 4.85 | 6.02 | 7.92 | -0.24 | -0.07 | -1.02 | 5.79 | 8.71 | 7.08 | -0.16 | 0.25 | 0.66 | 2.811 | 1.279 | 71.32 | 30.5 |
| 5.6 | 4.47 | 5.84 | 7.56 | -0.33 | -0.07 | -0.67 | 5.70 | 9.05 | 7.64 | -0.31 | 0.14 | 0.61 | 2.784 | 1.340 | 76.07 | 30.8 |
| 5.7 | 4.19 | 5.48 | 7.15 | -0.20 | -0.02 | -0.57 | 5.39 | 9.54 | 7.95 | -0.40 | 0.13 | 0.95 | 2.745 | 1.389 | 80.25 | 30.9 |
| 5.8 | 4.27 | 4.84 | 6.81 | -0.22 | -0.03 | -0.87 | 5.08 | 9.71 | 8.26 | -0.32 | 0.09 | 1.09 | 2.706 | 1.419 | 83.43 | 31.0 |
| 5.9 | 4.50 | 4.62 | 6.48 | -0.25 | 0.05 | -1.01 | 5.14 | 9.73 | 8.56 | -0.43 | 0.09 | 0.92 | 2.700 | 1.447 | 86.50 | 31.3 |
| 6.0 | 4.47 | 4.33 | 6.02 | -0.20 | 0.02 | -0.94 | 5.37 | 10.41 | 8.98 | -0.48 | 0.16 | 0.98 | 2.698 | 1.529 | 93.00 | 32.3 |
| 6.1 | 4.40 | 3.02 | 5.37 | -0.11 | -0.03 | -1.32 | 5.53 | 10.88 | 9.20 | -0.55 | 0.13 | 1.22 | 2.627 | 1.625 | 100.45 | 33.3 |
| 6.2 | 4.22 | 1.84 | 4.77 | -0.04 | -0.01 | -1.76 | 5.75 | 10.19 | 9.17 | -0.45 | 0.03 | 0.84 | 2.522 | 1.659 | 104.28 | 33.7 |
| 6.3 | 3.97 | 1.70 | 4.36 | -0.18 | 0.20 | -1.79 | 5.86 | 9.43 | 9.04 | -0.47 | 0.07 | 0.47 | 2.461 | 1.648 | 105.22 | 33.4 |
| 6.4 | 3.67 | 1.61 | 4.14 | -0.14 | 0.18 | -1.76 | 5.90 | 9.38 | 8.98 | -0.68 | 0.36 | 0.21 | 2.430 | 1.663 | 107.88 | 33.4 |
| 6.5 | 3.51 | 1.15 | 3.88 | 0.06 | -0.06 | -1.70 | 5.85 | 9.32 | 9.17 | -0.79 | 0.40 | 0.06 | 2.392 | 1.696 | 111.74 | 33.8 |
| 6.6 | 3.26 | 0.72 | 3.34 | 0.26 | -0.10 | -1.77 | 5.88 | 8.99 | 9.23 | -0.66 | 0.33 | -0.09 | 2.328 | 1.726 | 115.43 | 34.1 |
| 6.7 | 3.13 | 0.43 | 2.96 | 0.18 | -0.16 | -1.82 | 5.64 | 8.72 | 9.01 | -0.58 | 0.39 | -0.40 | 2.265 | 1.719 | 116.72 | 34.0 |
| 6.8 | 3.34 | 0.19 | 2.94 | 0.21 | -0.28 | -1.66 | 5.73 | 8.41 | 8.95 | -0.76 | 0.44 | -0.77 | 2.253 | 1.709 | 117.77 | 33.9 |
| 6.9 | 3.06 | -0.09 | 2.66 | 0.55 | -0.54 | -1.34 | 6.08 | 8.19 | 9.28 | -0.81 | 0.39 | -0.96 | 2.230 | 1.760 | 123.07 | 34.7 |
| 7.0 | 2.69 | -0.35 | 2.15 | 0.77 | -0.63 | -1.14 | 6.02 | 7.78 | 9.40 | -0.49 | 0.12 | -1.00 | 2.165 | 1.786 | 126.70 | 35.0 |
| 7.1 | 2.45 | -0.35 | 1.61 | 0.66 | -0.59 | -0.92 | 5.92 | 7.43 | 9.50 | -0.27 | -0.02 | -1.13 | 2.116 | 1.800 | 129.55 | 35.0 |
| 7.2 | 2.30 | -0.47 | 0.85 | 0.61 | -0.56 | -0.60 | 5.72 | 7.27 | 9.40 | -0.22 | -0.10 | -1.07 | 2.051 | 1.820 | 132.81 | 35.1 |
| 7.3 | 2.37 | -0.60 | 0.20 | 0.60 | -0.60 | -0.48 | 5.62 | 6.90 | 8.89 | -0.15 | -0.21 | -0.87 | 1.978 | 1.804 | 133.49 | 35.0 |
| 7.4 | 2.33 | -0.43 | -0.04 | 0.59 | -0.54 | -0.50 | 5.75 | 6.66 | 8.30 | -0.10 | -0.41 | -0.81 | 1.943 | 1.776 | 133.17 | 34.6 |
| 7.5 | 2.13 | -0.44 | -0.06 | 0.60 | -0.37 | -0.45 | 5.80 | 6.67 | 7.83 | 0.02 | -0.50 | -0.84 | 1.915 | 1.767 | 134.31 | 34.4 |
| 7.6 | 1.97 | -0.51 | 0.14 | 0.46 | -0.28 | -0.31 | 5.72 | 6.55 | 7.57 | 0.11 | -0.48 | -0.81 | 1.893 | 1.747 | 134.54 | 34.0 |
| 7.7 | 1.94 | -0.53 | 0.21 | 0.42 | -0.24 | -0.27 | 5.73 | 6.49 | 7.72 | 0.06 | -0.52 | -0.63 | 1.898 | 1.751 | 136.62 | 34.0 |
| 7.8 | 1.80 | -0.58 | -0.05 | 0.42 | -0.19 | -0.48 | 5.78 | 6.52 | 7.83 | 0.10 | -0.61 | -0.61 | 1.886 | 1.780 | 140.70 | 34.6 |
| 7.9 | 1.66 | -0.87 | -0.34 | 0.37 | -0.01 | -0.50 | 5.84 | 6.61 | 7.82 | 0.16 | -0.71 | -0.83 | 1.858 | 1.817 | 145.52 | 35.5 |
| 8.0 | 1.42 | -1.26 | -0.72 | 0.29 | 0.23 | -0.38 | 5.88 | 6.35 | 7.80 | 0.15 | -0.63 | -0.96 | 1.801 | 1.853 | 150.21 | 36.4 |
| 8.1 | 1.16 | -1.34 | -1.15 | 0.27 | 0.29 | -0.17 | 5.83 | 6.01 | 7.55 | 0.12 | -0.46 | -1.06 | 1.738 | 1.860 | 152.70 | 36.8 |
| 8.2 | 0.94 | -1.38 | -1.39 | 0.28 | 0.28 | 0.03 | 5.71 | 5.80 | 7.21 | 0.12 | -0.41 | -0.95 | 1.682 | 1.854 | 154.12 | 36.9 |
| 8.3 | 0.79 | -1.33 | -1.56 | 0.24 | 0.36 | 0.09 | 5.55 | 5.63 | 6.99 | 0.18 | -0.38 | -0.90 | 1.643 | 1.843 | 155.02 | 36.8 |
| 8.4 | 0.66 | -1.40 | -1.79 | 0.14 | 0.40 | 0.21 | 5.43 | 5.65 | 6.70 | 0.16 | -0.26 | -0.83 | 1.604 | 1.848 | 157.31 | 37.1 |
| 8.5 | 0.57 | -1.62 | -1.88 | 0.14 | 0.38 | 0.27 | 5.18 | 5.54 | 6.42 | 0.05 | -0.21 | -0.73 | 1.553 | 1.840 | 158.55 | 37.3 |
| 8.6 | 0.71 | -1.79 | -1.99 | 0.21 | 0.45 | 0.30 | 5.09 | 5.32 | 6.16 | 0.07 | -0.15 | -0.68 | 1.516 | 1.822 | 158.78 | 37.4 |
| 8.7 | 0.72 | -1.90 | -2.05 | 0.19 | 0.43 | 0.38 | 5.23 | 5.07 | 5.97 | 0.09 | 0.05 | -0.60 | 1.492 | 1.817 | 160.24 | 37.7 |
| 8.8 | 0.46 | -1.92 | -2.21 | 0.21 | 0.25 | 0.40 | 5.32 | 4.80 | 5.78 | 0.08 | 0.08 | -0.48 | 1.452 | 1.825 | 162.80 | 38.4 |
| 8.9 | 0.25 | -1.87 | -2.35 | 0.22 | 0.20 | 0.38 | 5.10 | 4.56 | 5.49 | 0.12 | 0.00 | -0.37 | 1.396 | 1.809 | 163.18 | 38.5 |
| 9.0 | 0.27 | -1.73 | -2.41 | 0.19 | 0.24 | 0.28 | 5.01 | 4.48 | 5.19 | 0.17 | -0.02 | -0.34 | 1.373 | 1.782 | 162.57 | 38.2 |
| 9.1 | 0.16 | -1.83 | -2.41 | 0.11 | 0.26 | 0.31 | 4.97 | 4.52 | 4.87 | 0.16 | 0.05 | -0.39 | 1.344 | 1.780 | 164.14 | 38.5 |
| 9.2 | 0.09 | -2.00 | -2.26 | 0.11 | 0.18 | 0.35 | 4.85 | 4.33 | 4.64 | 0.10 | 0.06 | -0.33 | 1.308 | 1.761 | 164.21 | 38.6 |
| 9.3 | 0.13 | -2.00 | -2.19 | 0.12 | 0.19 | 0.36 | 4.81 | 4.13 | 4.60 | 0.12 | 0.04 | -0.29 | 1.296 | 1.741 | 164.13 | 38.3 |
| 9.4 | 0.07 | -2.08 | -2.30 | 0.08 | 0.19 | 0.36 | 4.87 | 4.01 | 4.57 | 0.09 | 0.08 | -0.22 | 1.279 | 1.753 | 167.00 | 39.0 |
| 9.5 | -0.02 | -2.12 | -2.44 | 0.12 | 0.16 | 0.32 | 4.91 | 3.75 | 4.37 | 0.05 | 0.09 | -0.19 | 1.241 | 1.751 | 168.63 | 39.8 |
| 9.6 | -0.21 | -2.06 | -2.49 | 0.16 | 0.13 | 0.31 | 4.98 | 3.55 | 4.13 | 0.07 | 0.10 | -0.19 | 1.209 | 1.747 | 169.94 | 40.3 |
| 9.7 | -0.51 | -2.00 | -2.49 | 0.17 | 0.09 | 0.34 | 4.91 | 3.40 | 3.93 | 0.10 | 0.10 | -0.17 | 1.171 | 1.743 | 171.34 | 40.8 |
| 9.8 | -0.62 | -1.95 | -2.51 | 0.17 | 0.07 | 0.31 | 4.71 | 3.29 | 3.75 | 0.15 | 0.05 | -0.10 | 1.134 | 1.727 | 171.50 | 40.9 |
| 9.9 | -0.75 | -1.94 | -2.52 | 0.10 | 0.11 | 0.28 | 4.71 | 3.18 | 3.53 | 0.18 | 0.04 | -0.10 | 1.106 | 1.721 | 172.64 | 41.4 |
| 10.0 | -0.99 | -1.91 | -2.47 | 0.09 | 0.10 | 0.25 | 4.51 | 3.03 | 3.29 | 0.13 | 0.06 | -0.09 | 1.059 | 1.706 | 172.91 | 41.9 |
| 10.1 | -1.07 | -1.82 | -2.37 | 0.10 | 0.08 | 0.25 | 4.33 | 2.93 | 3.16 | 0.17 | 0.08 | -0.11 | 1.034 | 1.680 | 171.96 | 41.6 |
| 10.2 | -1.20 | -1.78 | -2.37 | 0.02 | 0.05 | 0.28 | 4.14 | 2.88 | 3.02 | 0.17 | 0.03 | -0.10 | 1.003 | 1.670 | 172.64 | 41.9 |
| 10.3 | -1.21 | -1.77 | -2.30 | 0.02 | 0.09 | 0.29 | 3.91 | 2.79 | 2.85 | 0.09 | 0.02 | -0.07 | 0.969 | 1.642 | 171.46 | 41.9 |
| 10.4 | -1.19 | -1.74 | -2.22 | 0.07 | 0.10 | 0.29 | 3.79 | 2.71 | 2.75 | 0.07 | 0.04 | -0.03 | 0.952 | 1.621 | 170.82 | 41.7 |
| 10.5 | -1.27 | -1.70 | -2.21 | 0.11 | 0.09 | 0.28 | 3.68 | 2.63 | 2.64 | 0.10 | 0.05 | -0.01 | 0.928 | 1.609 | 171.22 | 42.0 |
| 10.6 | -1.31 | -1.70 | -2.17 | 0.10 | 0.09 | 0.29 | 3.47 | 2.58 | 2.47 | 0.14 | 0.06 | 0.02 | 0.894 | 1.589 | 170.72 | 42.3 |
| 10.7 | -1.22 | -1.70 | -2.06 | 0.09 | 0.08 | 0.27 | 3.31 | 2.48 | 2.36 | 0.16 | 0.04 | 0.08 | 0.872 | 1.556 | 168.72 | 42.0 |
| 10.8 | -1.18 | -1.65 | -2.01 | 0.04 | 0.11 | 0.22 | 3.25 | 2.39 | 2.31 | 0.19 | 0.04 | 0.09 | 0.862 | 1.536 | 168.15 | 41.8 |
| 10.9 | -1.18 | -1.62 | -1.97 | 0.00 | 0.11 | 0.19 | 3.16 | 2.35 | 2.17 | 0.16 | 0.07 | 0.10 | 0.844 | 1.517 | 167.56 | 41.8 |
| 11.0 | -1.16 | -1.65 | -1.88 | 0.00 | 0.11 | 0.17 | 3.09 | 2.30 | 2.12 | 0.15 | 0.10 | 0.10 | 0.833 | 1.503 | 167.55 | 41.7 |
| 11.1 | -1.16 | -1.66 | -1.87 | -0.02 | 0.07 | 0.15 | 3.04 | 2.18 | 2.05 | 0.13 | 0.11 | 0.11 | 0.812 | 1.491 | 167.70 | 42.1 |
| 11.2 | -1.20 | -1.61 | -1.85 | -0.02 | 0.06 | 0.12 | 2.97 | 2.09 | 1.93 | 0.10 | 0.10 | 0.11 | 0.790 | 1.475 | 167.46 | 42.5 |
| 11.3 | -1.20 | -1.60 | -1.76 | 0.00 | 0.06 | 0.11 | 2.86 | 2.01 | 1.83 | 0.10 | 0.10 | 0.10 | 0.769 | 1.452 | 166.27 | 42.5 |
| 11.4 | -1.18 | -1.57 | -1.69 | -0.02 | 0.05 | 0.09 | 2.81 | 1.92 | 1.76 | 0.11 | 0.10 | 0.10 | 0.756 | 1.431 | 165.32 | 42.4 |
| 11.5 | -1.20 | -1.52 | -1.61 | -0.03 | 0.04 | 0.08 | 2.76 | 1.83 | 1.71 | 0.08 | 0.11 | 0.09 | 0.744 | 1.412 | 164.63 | 42.2 |
| 11.6 | -1.26 | -1.46 | -1.56 | 0.00 | 0.02 | 0.07 | 2.67 | 1.77 | 1.68 | 0.07 | 0.09 | 0.08 | 0.728 | 1.400 | 164.54 | 42.2 |
| 11.7 | -1.23 | -1.41 | -1.52 | 0.00 | 0.05 | 0.07 | 2.55 | 1.73 | 1.63 | 0.10 | 0.07 | 0.09 | 0.714 | 1.377 | 163.34 | 42.0 |
| 11.8 | -1.22 | -1.39 | -1.51 | -0.03 | 0.04 | 0.06 | 2.50 | 1.69 | 1.59 | 0.09 | 0.11 | 0.08 | 0.704 | 1.367 | 163.45 | 42.1 |
| 11.9 | -1.23 | -1.38 | -1.47 | -0.03 | 0.02 | 0.07 | 2.43 | 1.63 | 1.50 | 0.07 | 0.11 | 0.07 | 0.685 | 1.352 | 163.13 | 42.5 |
| 12.0 | -1.23 | -1.35 | -1.41 | -0.02 | 0.02 | 0.06 | 2.35 | 1.55 | 1.44 | 0.06 | 0.12 | 0.09 | 0.668 | 1.332 | 162.04 | 42.6 |
| 12.1 | -1.20 | -1.30 | -1.38 | -0.02 | -0.02 | 0.05 | 2.28 | 1.48 | 1.40 | 0.06 | 0.13 | 0.09 | 0.655 | 1.312 | 160.85 | 42.5 |
| 12.2 | -1.20 | -1.24 | -1.33 | -0.01 | -0.04 | 0.04 | 2.26 | 1.44 | 1.32 | 0.06 | 0.11 | 0.09 | 0.646 | 1.293 | 159.91 | 42.3 |
| 12.3 | -1.26 | -1.19 | -1.26 | -0.01 | -0.06 | 0.03 | 2.18 | 1.41 | 1.27 | 0.05 | 0.09 | 0.10 | 0.634 | 1.280 | 159.60 | 42.2 |
| 12.5 | -1.23 | -1.17 | -1.13 | -0.01 | -0.04 | -0.02 | 2.00 | 1.35 | 1.22 | 0.06 | 0.05 | 0.08 | 0.612 | 1.247 | 157.99 | 41.9 |
| 13.0 | -1.15 | -1.01 | -0.97 | -0.01 | -0.02 | -0.02 | 1.67 | 1.18 | 1.11 | 0.09 | 0.03 | 0.03 | 0.565 | 1.168 | 153.89 | 41.2 |
| 13.5 | -0.98 | -0.90 | -0.88 | -0.03 | -0.02 | -0.01 | 1.37 | 0.95 | 0.96 | 0.05 | 0.02 | 0.01 | 0.505 | 1.084 | 148.37 | 41.8 |
| 14.0 | -0.87 | -0.71 | -0.72 | -0.03 | -0.03 | 0.01 | 1.19 | 0.85 | 0.84 | 0.03 | 0.01 | -0.01 | 0.481 | 0.999 | 141.69 | 40.0 |
| 14.5 | -0.73 | -0.58 | -0.58 | -0.04 | 0.00 | 0.01 | 0.97 | 0.71 | 0.72 | 0.04 | 0.00 | 0.01 | 0.440 | 0.909 | 133.54 | 39.5 |
| 15.0 | -0.61 | -0.40 | -0.43 | -0.05 | -0.01 | 0.02 | 0.89 | 0.65 | 0.67 | 0.02 | 0.02 | 0.00 | 0.446 | 0.825 | 125.39 | 35.7 |
| 15.5 | -0.52 | -0.39 | -0.41 | -0.04 | -0.02 | 0.02 | 0.76 | 0.71 | 0.65 | 0.00 | 0.00 | 0.03 | 0.443 | 0.798 | 125.42 | 34.8 |
| 16.0 | -0.43 | -0.32 | -0.32 | -0.02 | 0.00 | 0.00 | 0.65 | 0.57 | 0.55 | 0.00 | 0.00 | 0.02 | 0.408 | 0.723 | 117.25 | 34.9 |
| 16.5 | -0.33 | -0.22 | -0.23 | -0.03 | 0.00 | 0.00 | 0.60 | 0.52 | 0.49 | 0.00 | 0.01 | 0.02 | 0.411 | 0.654 | 109.40 | 32.0 |
| 17.0 | -0.24 | -0.18 | -0.15 | -0.01 | -0.01 | -0.02 | 0.52 | 0.48 | 0.44 | 0.00 | -0.01 | 0.01 | 0.404 | 0.594 | 102.38 | 30.5 |
| 17.5 | -0.16 | -0.10 | -0.10 | -0.02 | 0.00 | -0.01 | 0.50 | 0.41 | 0.41 | 0.00 | 0.01 | 0.00 | 0.409 | 0.538 | 95.43 | 28.1 |
| 18.0 | -0.11 | -0.04 | -0.03 | -0.02 | 0.00 | -0.01 | 0.43 | 0.38 | 0.38 | -0.01 | 0.00 | 0.00 | 0.415 | 0.480 | 87.64 | 25.6 |
| 18.5 | -0.05 | 0.00 | 0.02 | -0.01 | 0.00 | -0.01 | 0.40 | 0.35 | 0.35 | -0.01 | 0.00 | 0.00 | 0.424 | 0.433 | 81.26 | 23.4 |
| 19.0 | 0.00 | 0.05 | 0.06 | -0.01 | 0.00 | 0.00 | 0.36 | 0.33 | 0.32 | -0.01 | 0.01 | 0.00 | 0.432 | 0.389 | 74.86 | 21.5 |
| 19.5 | 0.05 | 0.09 | 0.11 | 0.00 | 0.00 | 0.00 | 0.32 | 0.29 | 0.29 | 0.00 | 0.00 | 0.00 | 0.445 | 0.336 | 66.42 | 19.1 |
| 20.0 | 0.10 | 0.14 | 0.15 | 0.00 | 0.00 | 0.00 | 0.29 | 0.26 | 0.27 | 0.00 | 0.00 | 0.00 | 0.466 | 0.297 | 60.20 | 16.7 |
| 20.5 | 0.15 | 0.17 | 0.19 | 0.00 | 0.00 | -0.01 | 0.26 | 0.24 | 0.25 | 0.00 | 0.01 | 0.00 | 0.487 | 0.258 | 53.55 | 14.5 |
| 21.0 | 0.19 | 0.21 | 0.22 | -0.01 | 0.00 | 0.00 | 0.24 | 0.22 | 0.23 | 0.00 | 0.00 | -0.01 | 0.509 | 0.225 | 47.98 | 12.6 |
| 21.5 | 0.23 | 0.25 | 0.25 | 0.00 | 0.00 | 0.00 | 0.22 | 0.20 | 0.21 | 0.00 | 0.00 | 0.00 | 0.530 | 0.199 | 43.35 | 11.0 |
| 22.0 | 0.26 | 0.28 | 0.28 | 0.00 | 0.00 | 0.00 | 0.20 | 0.18 | 0.19 | 0.00 | 0.00 | -0.01 | 0.551 | 0.171 | 38.15 | 9.5 |
| 22.5 | 0.30 | 0.31 | 0.31 | 0.00 | 0.00 | 0.00 | 0.18 | 0.17 | 0.17 | 0.00 | 0.00 | 0.00 | 0.574 | 0.151 | 34.40 | 8.2 |
| 23.0 | 0.32 | 0.34 | 0.34 | 0.00 | 0.00 | 0.00 | 0.17 | 0.15 | 0.15 | 0.00 | 0.00 | 0.00 | 0.594 | 0.133 | 31.03 | 7.2 |

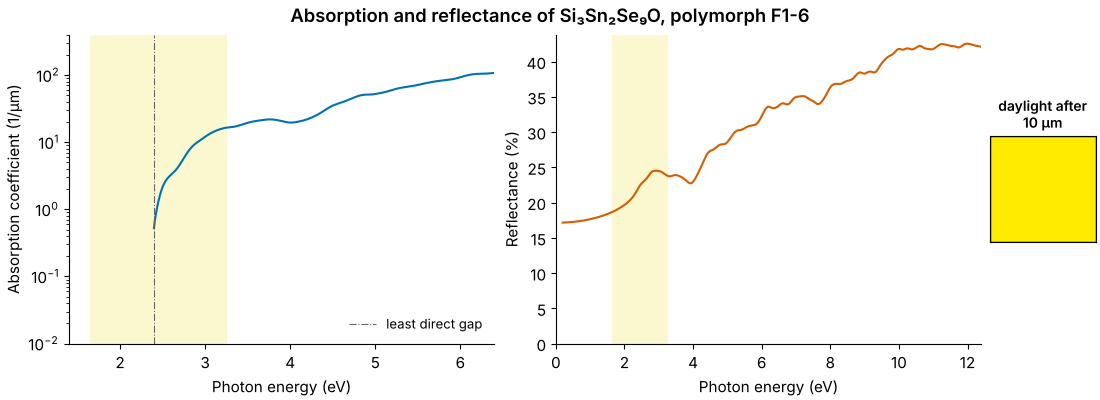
The absorption coefficient of the mean permittivity (left), and the reflectance face on as a mean over polarisations, smoothed by 0.05 eV (middle), moved up by 0.60 eV to HSE06's gap. Yellow marks the visible range. The square is the colour of daylight after 10 µm of the crystal, with no loss to reflection.

Daylight that has passed 10 µm of the crystal has the CIELAB coordinates L* 93, a* -6, b* 142, which is yellow. With no shift it has L* 1, a* 7, b* 1, which is black. Daylight and the eye are the CIE's standards, D65 and the observer of 1931.

These are the most prominent peaks of the mean ε₂ between bands below 12 eV, after smoothing by 0.1 eV. The shares are those of the transitions within 0.25 eV of each, by the shells on which they start and end.

| Energy (eV) | ε₂ | Largest shares |
| --- | --- | --- |
| 6.12 | 8.37 | Se p → Se p 31%, Se p → Sn p 16% and Se p → Si p 9% |

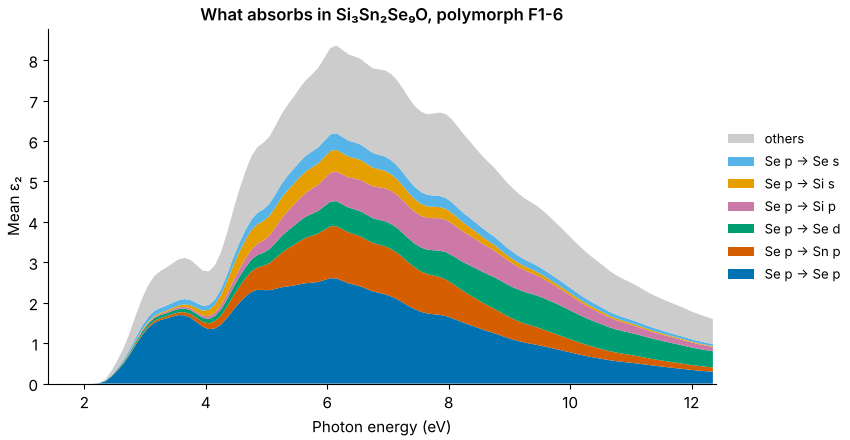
The mean ε₂, moved up by 0.60 eV to HSE06's gap, smoothed by 0.1 eV and split by the shells on which its transitions start and end. The shares are those at the coarser mesh's points, by the states' weights in the atoms' spheres.

#### Energy loss and films

A fast electron loses energy in proportion to −Im(1/ε), which peaks at a plasmon, where ε₁ passes through zero. A peak at which ε₁ stays far from zero comes from transitions between bands, and the main plasmon can lie above the range shown. Local fields, which are left out, move such peaks, and transitions above 30 eV count here only by their static part.

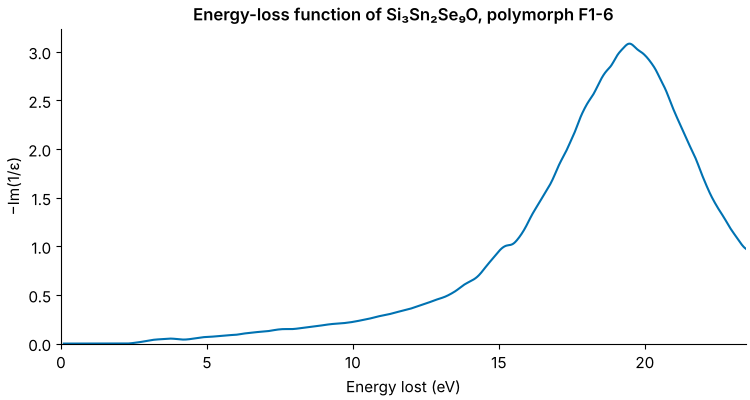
The loss function of the mean permittivity, as fast electrons would see it at small angles, moved up by 0.60 eV to HSE06's gap, smoothed by 0.1 eV.

| Peak (eV) | −Im(1/ε) | ε₁ there | ε₂ there |
| --- | --- | --- | --- |
| 19.48 | 3.08 | 0.08 | 0.30 |

A free-standing film of thickness d passes the share |(1 − r²) e^(iδ) / (1 − r² e^(2iδ))|² of the light, with r = (√ε − 1)/(√ε + 1) and δ = 2π √ε d/λ. The table gives it in %, for the mean permittivity.

| Wavelength (nm) | 50 nm | 200 nm | 1000 nm |
| --- | --- | --- | --- |
| 193 | 0.3 | 0.0 | 0.0 |
| 248 | 4.3 | 0.0 | 0.0 |
| 355 | 24.9 | 1.3 | 0.0 |
| 405 | 29.2 | 4.0 | 0.0 |
| 486 | 37.6 | 29.2 | 3.5 |
| 589 | 44.9 | 66.8 | 92.7 |
| 656 | 48.6 | 46.8 | 77.8 |
| 1064 | 68.1 | 94.8 | 53.1 |
| 1550 | 81.2 | 53.5 | 83.3 |
| 2500 | 91.7 | 52.9 | 96.5 |

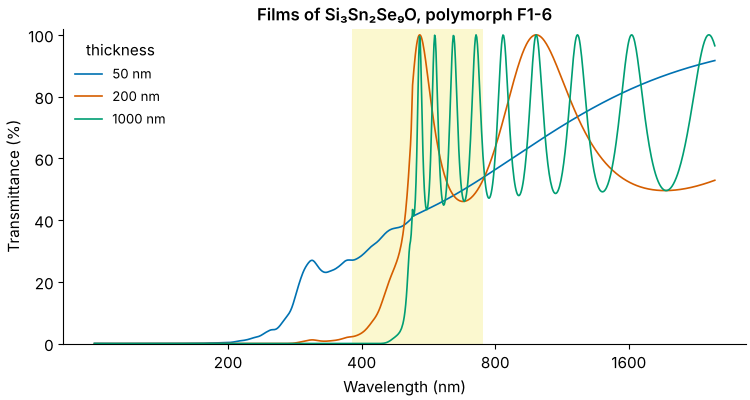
The transmittance of free-standing films of fine grains, with their interference fringes, moved up by 0.60 eV to HSE06's gap. Yellow marks the visible range.

#### Refractive index

Under the gap the principal indices are the roots of the tensor's eigenvalues, and the birefringence is the greatest less the least. The lattice's part, which lowers the index in the infrared, is left out.

| Wavelength (nm) | Least | Middle | Greatest | Mean | Birefringence |
| --- | --- | --- | --- | --- | --- |
| 589 | 2.491 | 2.619 | 2.763 | 2.624 | 0.272 |
| 656 | 2.446 | 2.554 | 2.706 | 2.568 | 0.260 |
| 1064 | 2.353 | 2.445 | 2.591 | 2.463 | 0.238 |
| 1550 | 2.328 | 2.418 | 2.561 | 2.436 | 0.232 |
| 2500 | 2.316 | 2.405 | 2.545 | 2.422 | 0.229 |
| 5000 | 2.310 | 2.399 | 2.538 | 2.415 | 0.228 |

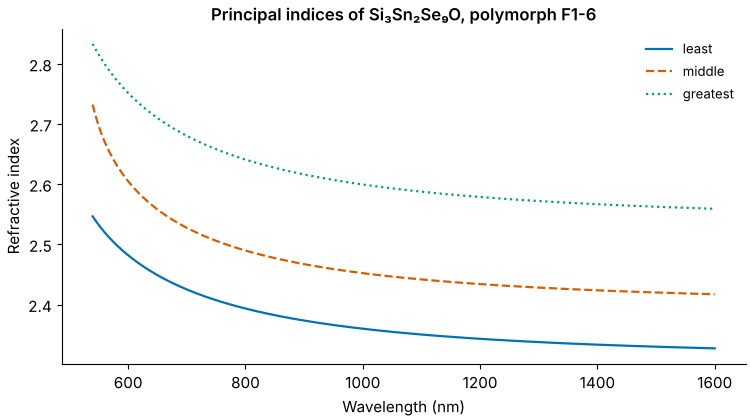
The three principal refractive indices where the crystal doesn't absorb by direct transitions, moved up by 0.60 eV to HSE06's gap. The lattice's part is left out.

Up to 1.80 eV the mean permittivity fits Sellmeier's form n² = 3.4682 + 2.3653 λ²/(λ² − 0.10564), with λ in µm, and misses by 4.4e-04 as a root mean square. From it come the group index, n − λ dn/dλ, and the dispersion of the group velocity, λ³/(2πc²) d²n/dλ². The lattice's part, which turns the dispersion negative in the infrared, is left out.

| Wavelength (nm) | Index | Group index | Dispersion (fs²/mm) |
| --- | --- | --- | --- |
| 1064 | 2.465 | 2.574 | 691 |
| 1550 | 2.438 | 2.484 | 405 |
| 2500 | 2.424 | 2.441 | 231 |

#### Excitons

The gap is indirect, so this is the exciton between the two band edges, and not the one that light makes directly. The band structure's run gave the edges' curvatures along x, y and z, as inverse masses in units of the free electron's: 0.446, 0.310, 0.100 for holes and 1.795, 2.084, 1.984 for electrons. Their means are 0.285 and 1.954, so the reduced mass is μ = 1/(0.285 + 1.954) = 0.446. With the electronic permittivity ε = 5.83, the hydrogen model binds an exciton by 13.606 eV × μ/ε² = 179 meV, at a radius of 0.529 Å × ε/μ = 6.9 Å. That radius is under 8 Å, the least at which the model is trusted here, so the number only says that the exciton is tightly bound.

#### As a solar absorber

A film of thickness d with a mirror behind it absorbs the share 1 − exp(−2αd) of each energy in the standard spectrum AM1.5G (ASTM G173, 1000 W/m²), which gives its short-circuit current J. Its dark current is taken as the emission of a perfect absorber with its gap of 2.2838 eV, without spin–orbit coupling, at 300 K: J₀ = 2πq (kT)³ (x² + 2x + 2) exp(−x)/(h³c²) = 9.40e-33 mA/cm², with q the electron's charge and x the gap over kT. So a weak edge lowers the current, and isn't allowed to raise the open-circuit voltage, V = kT ln(J/J₀ + 1)/q. The efficiency is the greatest power on the diode's curve, J × V × the fill factor, over the sunlight's. All the sunlight above the gap would give 9.2 mA/cm² and 16.8%, which is Shockley and Queisser's limit. Defects, reflection and transport are left out.

| Thickness (nm) | J (mA/cm²) | Share of the light above the gap (%) | V (V) | Fill factor | Efficiency (%) |
| --- | --- | --- | --- | --- | --- |
| 50 | 3.42 | 37 | 1.938 | 0.930 | 6.2 |
| 100 | 4.80 | 52 | 1.947 | 0.930 | 8.7 |
| 200 | 5.99 | 65 | 1.953 | 0.930 | 10.9 |
| 500 | 7.02 | 76 | 1.957 | 0.930 | 12.8 |
| 1000 | 7.38 | 80 | 1.958 | 0.930 | 13.4 |
| 2000 | 7.50 | 81 | 1.959 | 0.930 | 13.7 |
| 5000 | 7.53 | 82 | 1.959 | 0.930 | 13.7 |

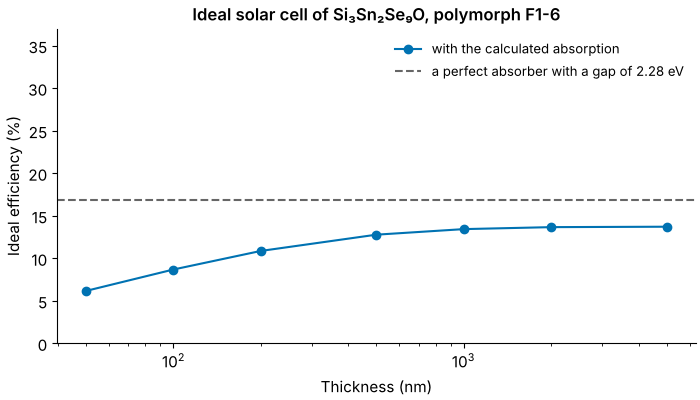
An ideal solar cell's efficiency against the film's thickness, with two passes of the light and a perfect absorber's dark current.

#### Error bars

Each value was found again from the coarser mesh's spectrum, and with the gap raised by its own error bar. Its error bar is the root of the sum of the two changes' squares. That covers the sampling of the Brillouin zone alone. The last column has each value with r²SCAN+rVV10's own gap, and so shows how much it hangs on the functional. Neither covers excitons, local fields or the lattice's motion.

|  | Finer mesh | Coarser mesh | Gap raised by its error bar | ± | With no shift |
| --- | --- | --- | --- | --- | --- |
| Mean electronic permittivity after the shift | 5.833 | 5.838 | 5.832 | 0.005 | 6.397 |
| Least principal permittivity | 5.326 | 5.320 | 5.326 | 0.006 | 5.818 |
| Greatest principal permittivity | 6.428 | 6.429 | 6.427 | 0.001 | 7.087 |
| Mean index at 589 nm | 2.6244 | 2.6263 | 2.6242 | 0.0019 | – |
| Birefringence at 589 nm without local fields | 0.2721 | 0.2748 | 0.2720 | 0.0027 | – |
| Energy at which absorption first reaches 1 per µm (eV) | 2.431 | 2.472 | 2.431 | 0.041 | 1.851 |
| Absorption 0.5 eV above the least direct gap (1/µm) | 9.79 | 10.44 | 9.80 | 0.64 | 7.66 |
| Absorption 1 eV above the least direct gap (1/µm) | 17.77 | 18.57 | 17.77 | 0.81 | 14.43 |
| Ideal solar efficiency of a 500 nm film (%) | 12.78 | 12.21 | 12.76 | 0.57 | 23.03 |
| Ideal solar efficiency of a 2 µm film (%) | 13.67 | 13.24 | 13.63 | 0.43 | 24.87 |
| Solar limit of a perfect absorber with the same gap (%) | 16.83 | 16.83 | 16.81 | 0.01 | 29.28 |
| Reflectance at 589 nm (%) | 20.07 | 20.09 | 20.07 | 0.03 | 24.41 |

The error bar of HSE06's gaps is the 0.0006 eV between its two meshes, and covers the mesh alone.

#### Limits

The least gap is 0.11 eV under the least direct one, and absorption between the two, which needs a phonon, is left out.

The shift rests on HSE06. Another hybrid can give another gap, which the error bars don't cover.

The exciton's radius is too small for the hydrogen model, so its binding is only a rough size.

Local fields differ between the axes, so they can change the birefringence by far more than its error bar here. A self-consistent response to a field includes them, and this spectrum doesn't.

Gaussians at a few k-points give the absorption just above the edge as separate bumps, and what they spill under the least direct gap is cut from ε₂ but kept in ε₁. So the onset and any thin film's efficiency are rough.



Further known sources of error: the limited number of empty bands.

## Carrier masses of Si3Sn2Se9O (F1-6)

The bands are VASP's, in r²SCAN, with a Hubbard U where the polymorph has one.

The values are those of state F1-6, which stands for the polymorph.

### The bands

The cell, in Å, is the one relaxed in r²SCAN+rVV10, with 45 atoms. Tensors below are in its Cartesian frame, directions in square brackets are the nearest short multiples of its vectors, within 8°, and k-points are fractions of its reciprocal vectors.

```
    4.7679    -0.0028     0.0045
   -2.2428    15.5576    -0.0563
   -0.5897    -7.8914    16.6489
```

The density was found in r²SCAN without spin–orbit coupling, in VASP, with plane waves to 500 eV on a 6×2×2 mesh. rVV10, which serves the forces, is left out.

VASP printed these iterations, with the energy, its change and the residuals:

```
       N       E                     dE             d eps       ncg     rms          rms(c)
DAV:   1    -0.662586932974E+03   -0.66259E+03   -0.78456E+00 11232   0.140E+01    0.513E+00
DAV:   2    -0.662430735626E+03    0.15620E+00   -0.85649E-01 11784   0.706E+00    0.362E+00
DAV:   3    -0.662464722297E+03   -0.33987E-01   -0.76939E-01 11776   0.390E+00    0.963E-01
DAV:   4    -0.662436502554E+03    0.28220E-01   -0.18842E-01 11440   0.284E+00    0.718E-01
DAV:   5    -0.662436752653E+03   -0.25010E-03   -0.63105E-02 11632   0.121E+00    0.267E-01
DAV:   6    -0.662436638875E+03    0.11378E-03   -0.92225E-03 10320   0.542E-01    0.150E-01
DAV:   7    -0.662436370514E+03    0.26836E-03   -0.37351E-03  9360   0.304E-01    0.968E-02
DAV:   8    -0.662436365971E+03    0.45429E-05   -0.92719E-04  8240   0.224E-01    0.465E-02
DAV:   9    -0.662436210368E+03    0.15560E-03   -0.26979E-04  6688   0.115E-01    0.198E-02
DAV:  10    -0.662436253954E+03   -0.43586E-04   -0.56982E-05  5064   0.143E-01    0.638E-03
DAV:  11    -0.662436260513E+03   -0.65593E-05   -0.38706E-05  4968   0.784E-02
   1 F= -.66243626E+03 E0= -.66243626E+03  d E =-.616731E-15
```

Transport needs the bands' slopes within a few kT of each edge, which a uniform mesh smooths over where a valley is narrow. So the levels were found on a 10×4×4 mesh, and its spacing was then halved, up to three times, wherever a band bends sharply near an edge. That gave 91 distinct k-points, 84 of them on the uniform mesh. 21 valence and 8 conduction bands come within 1.2 eV of the edges, and BoltzTraP2 fitted each by a Fourier series that reaches 123 Å in real space. The density, the levels and the fit took 9219 s on 16 CPUs (AMD EPYC).

These are the levels in eV that VASP returned at those k-points, beginning with the nearest to either edge. V1 is the highest valence level and C1 the lowest conduction level.

| k | V3 | V2 | V1 | C1 | C2 | C3 |
| --- | --- | --- | --- | --- | --- | --- |
| (0, 0, 0) | 1.4624 | 1.4981 | 1.6592 | 3.4818 | 3.8267 | 3.9022 |
| (0.5, 0.25, 0.5) | 1.6253 | 1.7307 | 1.7822 | 3.7066 | 3.9050 | 3.9754 |
| (0.5, 0.5, 0.5) | 1.6475 | 1.7396 | 1.7803 | 3.6969 | 3.8949 | 3.9923 |
| (0.4, 0, −0.25) | 1.6190 | 1.6966 | 1.7761 | 3.7208 | 3.9101 | 3.9549 |
| (0.5, 0.25, −0.25) | 1.6635 | 1.7179 | 1.7758 | 3.7203 | 3.8929 | 3.9936 |
| (0.5, 0, 0.5) | 1.6135 | 1.7237 | 1.7756 | 3.7059 | 3.9086 | 3.9529 |
| (0.4, 0, 0.5) | 1.5896 | 1.6914 | 1.7734 | 3.7154 | 3.9397 | 3.9530 |
| (0.5, 0.25, 0.25) | 1.5994 | 1.7248 | 1.7729 | 3.7215 | 3.8981 | 3.9698 |
| (0.5, 0, 0.25) | 1.6392 | 1.7150 | 1.7728 | 3.7266 | 3.8997 | 3.9483 |
| (0.5, 0.5, 0.25) | 1.6435 | 1.7298 | 1.7727 | 3.7155 | 3.8848 | 3.9809 |
| (0.4, −0.25, −0.25) | 1.5911 | 1.7134 | 1.7726 | 3.7306 | 3.9084 | 3.9853 |
| (0.5, 0, 0) | 1.6634 | 1.6985 | 1.7702 | 3.7473 | 3.8840 | 3.9626 |
| (0, 0, 0.125) | 1.4518 | 1.5077 | 1.6553 | 3.4979 | 3.8283 | 3.8845 |
| (0.4, 0, 0) | 1.6388 | 1.7125 | 1.7663 | 3.7416 | 3.8753 | 3.9479 |
| (0.4, −0.25, 0) | 1.6352 | 1.7105 | 1.7648 | 3.7487 | 3.8741 | 3.9779 |
| (0.4, 0.25, −0.25) | 1.6311 | 1.7020 | 1.7644 | 3.6970 | 3.9046 | 3.9412 |
| (0.4, 0, 0.25) | 1.6369 | 1.7028 | 1.7643 | 3.7357 | 3.8945 | 3.9525 |
| (0.4, −0.25, 0.5) | 1.6146 | 1.7168 | 1.7641 | 3.7175 | 3.9502 | 3.9747 |
| (0.5, 0.25, 0) | 1.6476 | 1.7171 | 1.7637 | 3.7392 | 3.8871 | 3.9713 |
| (0.4, 0.25, 0) | 1.6265 | 1.7057 | 1.7611 | 3.7241 | 3.8861 | 3.9081 |
| (0, 0.125, 0) | 1.4507 | 1.5096 | 1.6553 | 3.5041 | 3.8024 | 3.8999 |
| (0.4, 0.5, −0.25) | 1.6141 | 1.7171 | 1.7602 | 3.7062 | 3.9011 | 3.9518 |
| (0, 0.125, −0.125) | 1.4653 | 1.4945 | 1.6529 | 3.5051 | 3.8151 | 3.8887 |
| (0.5, 0.5, 0) | 1.6164 | 1.7325 | 1.7595 | 3.7411 | 3.8649 | 3.9819 |
| (0.4, 0.25, 0.5) | 1.6253 | 1.6873 | 1.7591 | 3.6971 | 3.9109 | 3.9553 |
| (0.4, 0.5, 0) | 1.6095 | 1.7102 | 1.7557 | 3.7341 | 3.8578 | 3.9480 |
| (0.4, 0.25, 0.25) | 1.6056 | 1.6914 | 1.7556 | 3.7191 | 3.8960 | 3.9209 |
| (0.05, 0, 0) | 1.4744 | 1.5026 | 1.6286 | 3.5093 | 3.8293 | 3.8977 |
| (0.4, −0.25, 0.25) | 1.6548 | 1.7169 | 1.7522 | 3.7337 | 3.8997 | 3.9827 |
| (0.4, 0.5, 0.5) | 1.6389 | 1.7205 | 1.7457 | 3.6920 | 3.9254 | 3.9672 |
| (0.05, −0.125, 0.125) | 1.4646 | 1.4930 | 1.6466 | 3.5200 | 3.8224 | 3.8988 |
| (0.4, 0.5, 0.25) | 1.6496 | 1.7056 | 1.7425 | 3.7119 | 3.8929 | 3.9491 |
| (0.05, −0.125, 0) | 1.4576 | 1.5220 | 1.6306 | 3.5228 | 3.8112 | 3.8955 |
| (0.05, 0, −0.125) | 1.4689 | 1.5260 | 1.6105 | 3.5268 | 3.8310 | 3.8711 |
| (0.3, 0, −0.25) | 1.5780 | 1.6816 | 1.7322 | 3.7219 | 3.8764 | 3.9664 |
| (0.3, 0, 0) | 1.5998 | 1.6909 | 1.7285 | 3.7327 | 3.8424 | 3.9562 |
| (0, 0, 0.25) | 1.4288 | 1.5276 | 1.6458 | 3.5394 | 3.8292 | 3.8489 |
| (0.3, 0.25, −0.25) | 1.5722 | 1.6897 | 1.7214 | 3.6951 | 3.8517 | 3.9488 |
| (0.3, −0.25, 0) | 1.5868 | 1.6777 | 1.7214 | 3.7300 | 3.8503 | 3.9771 |
| (0.3, −0.25, −0.25) | 1.5486 | 1.6793 | 1.7208 | 3.7243 | 3.8623 | 3.9920 |
| (0.3, 0, 0.5) | 1.5704 | 1.6546 | 1.7195 | 3.7152 | 3.9240 | 3.9571 |
| (0.3, 0, 0.25) | 1.6035 | 1.6658 | 1.7143 | 3.7214 | 3.8849 | 3.9564 |
| (0.3, −0.25, 0.25) | 1.6083 | 1.6464 | 1.7142 | 3.7154 | 3.8981 | 3.9703 |
| (0, 0.25, 0) | 1.4368 | 1.5249 | 1.6454 | 3.5511 | 3.7661 | 3.8950 |
| (0.3, −0.25, 0.5) | 1.5640 | 1.6551 | 1.7135 | 3.7101 | 3.9162 | 3.9743 |
| (0.3, 0.25, 0.5) | 1.5793 | 1.6566 | 1.7131 | 3.6893 | 3.9063 | 3.9466 |
| (0.3, 0.5, −0.25) | 1.5466 | 1.6816 | 1.7118 | 3.7003 | 3.8360 | 3.9698 |
| (0.3, 0.5, 0) | 1.5487 | 1.6824 | 1.7091 | 3.7123 | 3.8186 | 3.9627 |
| (0.3, 0.25, 0.25) | 1.5922 | 1.6491 | 1.7072 | 3.7005 | 3.8709 | 3.9432 |
| (0.3, 0.5, 0.25) | 1.5971 | 1.6389 | 1.7064 | 3.6931 | 3.8829 | 3.9495 |
| (0.3, 0.25, 0) | 1.5821 | 1.7010 | 1.7057 | 3.7149 | 3.8133 | 3.9425 |
| (0, 0.25, −0.25) | 1.4680 | 1.5005 | 1.6351 | 3.5605 | 3.7857 | 3.8727 |
| (0.3, 0.5, 0.5) | 1.5688 | 1.6571 | 1.7039 | 3.6851 | 3.8956 | 3.9636 |
| (0.1, 0, 0) | 1.5027 | 1.5226 | 1.5729 | 3.5736 | 3.8369 | 3.8927 |
| (0.2, 0.25, −0.25) | 1.4847 | 1.6093 | 1.6874 | 3.6967 | 3.7789 | 3.9508 |
| (0.2, 0.25, 0.5) | 1.5158 | 1.6043 | 1.6824 | 3.6689 | 3.8414 | 3.9286 |
| (0.2, 0.5, −0.25) | 1.5074 | 1.5906 | 1.6824 | 3.6918 | 3.7569 | 3.9780 |
| (0.2, 0, −0.25) | 1.4928 | 1.5980 | 1.6793 | 3.6986 | 3.8114 | 3.9461 |
| (0.2, 0.5, 0.5) | 1.4888 | 1.5975 | 1.6779 | 3.6618 | 3.8290 | 3.9498 |
| (0.1, 0, 0.25) | 1.4347 | 1.5251 | 1.6408 | 3.5880 | 3.8456 | 3.8828 |
| (0, 0.5, 0) | 1.4399 | 1.5356 | 1.6306 | 3.5886 | 3.7562 | 3.8895 |
| (0.1, −0.25, 0.25) | 1.4786 | 1.4984 | 1.6402 | 3.5893 | 3.8189 | 3.9044 |
| (0.2, −0.25, −0.25) | 1.4813 | 1.5827 | 1.6739 | 3.6948 | 3.7840 | 3.9694 |
| (0.2, 0, 0.5) | 1.5184 | 1.5841 | 1.6734 | 3.6752 | 3.8598 | 3.9284 |
| (0.2, −0.25, 0.5) | 1.4828 | 1.5770 | 1.6713 | 3.6682 | 3.8431 | 3.9533 |
| (0.1, −0.25, 0) | 1.4709 | 1.5590 | 1.5968 | 3.5977 | 3.7926 | 3.8980 |
| (0, 0.25, 0.25) | 1.4178 | 1.5531 | 1.6282 | 3.6022 | 3.7584 | 3.8623 |
| (0.1, 0.25, 0) | 1.4916 | 1.5495 | 1.6064 | 3.6064 | 3.7868 | 3.9008 |
| (0.1, −0.25, 0.5) | 1.4598 | 1.5212 | 1.6574 | 3.6299 | 3.7755 | 3.9047 |
| (0.1, 0, 0.5) | 1.4315 | 1.5319 | 1.6547 | 3.6339 | 3.8027 | 3.8694 |
| (0, 0.5, 0.25) | 1.4497 | 1.5417 | 1.6135 | 3.6124 | 3.7460 | 3.8841 |
| (0.1, 0.5, 0.25) | 1.4696 | 1.5354 | 1.6480 | 3.6124 | 3.7940 | 3.8966 |
| (0.1, 0.25, 0.25) | 1.4370 | 1.5497 | 1.6483 | 3.6134 | 3.8063 | 3.8805 |
| (0, 0, 0.5) | 1.4009 | 1.5539 | 1.6307 | 3.6136 | 3.7702 | 3.8557 |
| (0.2, 0.25, 0) | 1.5360 | 1.6089 | 1.6507 | 3.6781 | 3.7970 | 3.9446 |
| (0.1, 0.5, 0) | 1.4827 | 1.5677 | 1.6229 | 3.6155 | 3.7701 | 3.9078 |
| (0.1, 0.5, 0.5) | 1.4979 | 1.5163 | 1.6484 | 3.6441 | 3.7560 | 3.9102 |
| (0.1, 0, −0.25) | 1.4698 | 1.5126 | 1.6145 | 3.6176 | 3.8025 | 3.8701 |
| (0, 0.25, 0.5) | 1.4248 | 1.5498 | 1.6156 | 3.6227 | 3.7503 | 3.8664 |
| (0.1, 0.25, 0.5) | 1.4609 | 1.5445 | 1.6418 | 3.6467 | 3.7779 | 3.8752 |
| (0.2, 0, 0.25) | 1.5377 | 1.5795 | 1.6413 | 3.6671 | 3.8823 | 3.9265 |
| (0.2, −0.25, 0.25) | 1.5318 | 1.5719 | 1.6413 | 3.6634 | 3.8815 | 3.9350 |
| (0.2, 0.25, 0.25) | 1.5579 | 1.6026 | 1.6411 | 3.6571 | 3.8646 | 3.9106 |
| (0.2, 0.5, 0.25) | 1.5498 | 1.5894 | 1.6411 | 3.6530 | 3.8674 | 3.9148 |
| (0.2, 0, 0) | 1.5163 | 1.6155 | 1.6383 | 3.6877 | 3.8314 | 3.9450 |
| (0.2, 0.5, 0) | 1.5535 | 1.6016 | 1.6380 | 3.6722 | 3.7882 | 3.9609 |
| (0.1, −0.25, −0.25) | 1.4810 | 1.5373 | 1.6340 | 3.6447 | 3.7463 | 3.8940 |
| (0.2, −0.25, 0) | 1.5250 | 1.6098 | 1.6286 | 3.6835 | 3.8176 | 3.9581 |
| (0.1, 0.25, −0.25) | 1.5124 | 1.5333 | 1.5955 | 3.6362 | 3.7724 | 3.8785 |
| (0.1, 0.5, −0.25) | 1.5014 | 1.5521 | 1.6258 | 3.6559 | 3.7256 | 3.9179 |
| (0, 0.5, 0.5) | 1.4590 | 1.5596 | 1.5830 | 3.6448 | 3.7266 | 3.8821 |

BoltzTraP2 returned 1.7829 eV for the valence band's top and 3.4818 eV for the conduction band's bottom. Their difference is a gap of 1.699 eV, against 1.686 eV in the run that relaxed the cell, which had rVV10 and other settings. A semilocal gap is too narrow, and a hybrid functional widens it by mixing in exact exchange. In separate runs in our DFT code, the dielectric-dependent hybrid of r²SCAN made this state's gap 0.925 eV wider than r²SCAN did, so for transport the two sides were moved that much further apart. That matters only for carriers that heat excites across it, and leaves the masses as they are.

A series can swing between its points, so 40 further k-points beside the edges were calculated and kept out of the fit:

| k | V1 calculated | V1 fitted | C1 calculated | C1 fitted |
| --- | --- | --- | --- | --- |
| (0.003, −0.018, 0.007) | 1.6591 | 1.6591 | 3.4822 | 3.4822 |
| (−0.016, −0.013, 0.041) | 1.6535 | 1.6525 | 3.4867 | 3.4867 |
| (−0.01, 0.048, −0.118) | 1.6581 | 1.6589 | 3.4940 | 3.4943 |
| (−0.041, 0.088, −0.031) | 1.6423 | 1.6431 | 3.5052 | 3.5050 |
| (0.003, −0.018, 0.257) | 1.6470 | 1.6468 | 3.5389 | 3.5392 |
| (−0.016, −0.013, 0.291) | 1.6332 | 1.6353 | 3.5582 | 3.5580 |
| (−0.01, 0.048, 0.131) | 1.6494 | 1.6490 | 3.5096 | 3.5094 |
| (−0.041, 0.088, 0.219) | 1.6212 | 1.6269 | 3.5644 | 3.5646 |
| (0.003, 0.232, 0.007) | 1.6466 | 1.6465 | 3.5458 | 3.5462 |
| (−0.016, 0.237, 0.041) | 1.6434 | 1.6440 | 3.5525 | 3.5527 |
| (−0.01, 0.298, −0.118) | 1.6425 | 1.6418 | 3.5602 | 3.5581 |
| (−0.041, 0.338, −0.031) | 1.6376 | 1.6348 | 3.5772 | 3.5745 |
| (0.003, 0.232, −0.243) | 1.6354 | 1.6359 | 3.5550 | 3.5551 |
| (−0.016, 0.237, −0.209) | 1.6472 | 1.6470 | 3.5459 | 3.5455 |
| (−0.01, 0.298, −0.368) | 1.6261 | 1.6210 | 3.5965 | 3.5994 |
| (−0.041, 0.338, −0.282) | 1.6441 | 1.6386 | 3.5844 | 3.5855 |
| (0.103, −0.018, 0.007) | 1.5720 | 1.5726 | 3.5766 | 3.5764 |
| (0.084, −0.013, 0.041) | 1.5993 | 1.5932 | 3.5497 | 3.5494 |
| (0.09, 0.048, −0.118) | 1.5694 | 1.5777 | 3.5767 | 3.5784 |
| (0.059, 0.088, −0.031) | 1.6142 | 1.6103 | 3.5321 | 3.5329 |
| (0.403, −0.018, −0.243) | 1.7769 | 1.7769 | 3.7227 | 3.7229 |
| (0.384, −0.013, −0.209) | 1.7729 | 1.7720 | 3.7252 | 3.7257 |
| (0.39, 0.048, −0.368) | 1.7726 | 1.7719 | 3.7121 | 3.7110 |
| (0.359, 0.088, −0.282) | 1.7615 | 1.7584 | 3.7097 | 3.7103 |
| (−0.497, −0.018, −0.493) | 1.7755 | 1.7756 | 3.7059 | 3.7059 |
| (0.484, −0.013, −0.459) | 1.7764 | 1.7763 | 3.7065 | 3.7068 |
| (0.49, 0.048, 0.382) | 1.7734 | 1.7744 | 3.7108 | 3.7114 |
| (0.459, 0.088, 0.469) | 1.7728 | 1.7758 | 3.7071 | 3.7070 |
| (−0.497, 0.232, −0.493) | 1.7824 | 1.7822 | 3.7074 | 3.7076 |
| (0.484, 0.237, −0.459) | 1.7796 | 1.7807 | 3.7060 | 3.7049 |
| (0.49, 0.298, 0.382) | 1.7777 | 1.7781 | 3.7085 | 3.7080 |
| (0.459, 0.338, 0.469) | 1.7719 | 1.7728 | 3.6997 | 3.6982 |
| (−0.497, 0.232, −0.243) | 1.7754 | 1.7755 | 3.7228 | 3.7226 |
| (0.484, 0.237, −0.209) | 1.7753 | 1.7749 | 3.7208 | 3.7215 |
| (0.49, 0.298, −0.368) | 1.7804 | 1.7802 | 3.7064 | 3.7061 |
| (0.459, 0.338, −0.282) | 1.7767 | 1.7751 | 3.7029 | 3.7043 |
| (−0.497, 0.482, −0.493) | 1.7803 | 1.7803 | 3.6970 | 3.6970 |
| (0.484, 0.487, −0.459) | 1.7798 | 1.7794 | 3.6967 | 3.6969 |
| (0.49, −0.452, 0.382) | 1.7771 | 1.7773 | 3.7018 | 3.7020 |
| (0.459, −0.412, 0.469) | 1.7744 | 1.7738 | 3.7006 | 3.7013 |

Over all the bands, weighted by how near each level is to its edge, the root mean square miss is 1.8 meV. The series overshoots the calculated edges by 1 meV at most.

### Valleys and band edges

A valley is a minimum of a band's distance from the gap. Minima with a barrier of under 15 meV between them count as one valley, which is placed at a point of symmetry if it holds one, and its depth is that of its lowest point. These lie within 0.3 eV of their edge. Copies are those that symmetry makes, less any that are joined in that way, and more copies or bands hold more carriers at the same energy.

| Carriers | k | Depth (eV) | Copies | Bands |
| --- | --- | --- | --- | --- |
| holes | (0.5, 0.5, 0.5) | 0.000 | 1 | 1 |
| holes | (0.5, 0.5, 0.5) | 0.043 | 1 | 1 |
| holes | (0.5, 0, 0) | 0.116 | 1 | 1 |
| holes | (0.417, 0.167, 0.375) | 0.199 | 2 | 1 |
| electrons | (0, 0, 0) | 0.000 | 1 | 1 |
| electrons | (0, 0.5, 0.5) | 0.242 | 1 | 1 |

The highest valence band is 0.21 eV wide among the calculated points, and the lowest conduction band 0.27 eV.

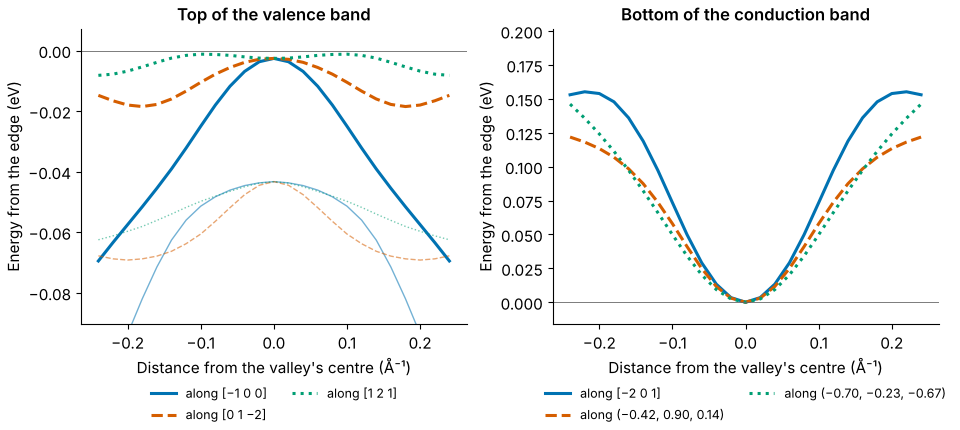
The interpolated bands of Si3Sn2Se9O (F1-6) near each edge, in r²SCAN, along the three principal axes of that side's conductivity. Thick lines are the band at the edge, and thin ones any of the next three that come into view. The two panels have their own scales.

The band at the holes' edge, in eV from that edge, through k = (0.5, 0.5, 0.5):

| Distance (Å⁻¹) | Along [−1 0 0] | Along [0 1 −2] | Along [1 2 1] |
| --- | --- | --- | --- |
| −0.24 | −0.0695 | −0.0148 | −0.0082 |
| −0.22 | −0.0634 | −0.0166 | −0.0078 |
| −0.20 | −0.0575 | −0.0180 | −0.0068 |
| −0.18 | −0.0516 | −0.0185 | −0.0054 |
| −0.16 | −0.0455 | −0.0178 | −0.0039 |
| −0.14 | −0.0391 | −0.0160 | −0.0025 |
| −0.12 | −0.0322 | −0.0134 | −0.0016 |
| −0.10 | −0.0250 | −0.0105 | −0.0012 |
| −0.08 | −0.0180 | −0.0078 | −0.0013 |
| −0.06 | −0.0118 | −0.0056 | −0.0016 |
| −0.04 | −0.0069 | −0.0039 | −0.0021 |
| −0.02 | −0.0037 | −0.0029 | −0.0025 |
| 0.00 | −0.0026 | −0.0026 | −0.0026 |
| 0.02 | −0.0037 | −0.0029 | −0.0025 |
| 0.04 | −0.0069 | −0.0039 | −0.0021 |
| 0.06 | −0.0118 | −0.0056 | −0.0016 |
| 0.08 | −0.0180 | −0.0078 | −0.0013 |
| 0.10 | −0.0250 | −0.0105 | −0.0012 |
| 0.12 | −0.0322 | −0.0134 | −0.0016 |
| 0.14 | −0.0391 | −0.0160 | −0.0025 |
| 0.16 | −0.0455 | −0.0178 | −0.0039 |
| 0.18 | −0.0516 | −0.0185 | −0.0054 |
| 0.20 | −0.0575 | −0.0180 | −0.0068 |
| 0.22 | −0.0634 | −0.0166 | −0.0078 |
| 0.24 | −0.0695 | −0.0148 | −0.0082 |

Its rise is its mean move away from the gap at ±0.04 Å⁻¹, and a parabola has m/mₑ = 3.81 eV Å² × k² over that rise. These masses are the fitted series' at this one point, and the next section's average over all the warm carriers. A rise that is smaller than the fit's miss of 1.8 meV gives only a rough one.

| Along | Rise (meV) | Mass (mₑ) |
| --- | --- | --- |
| [−1 0 0] | 4.30 | 1.4 |
| [0 1 −2] | 1.30 | 4.7 |
| [1 2 1] | −0.50 | bends towards the gap |

The band at the electrons' edge, in eV from that edge, through k = (0, 0, 0):

| Distance (Å⁻¹) | Along [−2 0 1] | Along (−0.42, 0.90, 0.14) | Along (−0.70, −0.23, −0.67) |
| --- | --- | --- | --- |
| −0.24 | 0.1530 | 0.1218 | 0.1461 |
| −0.22 | 0.1552 | 0.1181 | 0.1357 |
| −0.20 | 0.1539 | 0.1133 | 0.1241 |
| −0.18 | 0.1478 | 0.1069 | 0.1113 |
| −0.16 | 0.1360 | 0.0984 | 0.0973 |
| −0.14 | 0.1188 | 0.0874 | 0.0821 |
| −0.12 | 0.0973 | 0.0737 | 0.0661 |
| −0.10 | 0.0734 | 0.0579 | 0.0498 |
| −0.08 | 0.0498 | 0.0410 | 0.0341 |
| −0.06 | 0.0291 | 0.0249 | 0.0202 |
| −0.04 | 0.0133 | 0.0116 | 0.0093 |
| −0.02 | 0.0034 | 0.0030 | 0.0024 |
| 0.00 | 0.0000 | 0.0000 | 0.0000 |
| 0.02 | 0.0034 | 0.0030 | 0.0024 |
| 0.04 | 0.0133 | 0.0116 | 0.0093 |
| 0.06 | 0.0291 | 0.0249 | 0.0202 |
| 0.08 | 0.0498 | 0.0410 | 0.0341 |
| 0.10 | 0.0734 | 0.0579 | 0.0498 |
| 0.12 | 0.0973 | 0.0737 | 0.0661 |
| 0.14 | 0.1188 | 0.0874 | 0.0821 |
| 0.16 | 0.1360 | 0.0984 | 0.0973 |
| 0.18 | 0.1478 | 0.1069 | 0.1113 |
| 0.20 | 0.1539 | 0.1133 | 0.1241 |
| 0.22 | 0.1552 | 0.1181 | 0.1357 |
| 0.24 | 0.1530 | 0.1218 | 0.1461 |

Its rises and masses are found in the same way.

| Along | Rise (meV) | Mass (mₑ) |
| --- | --- | --- |
| [−2 0 1] | 13.30 | 0.46 |
| (−0.42, 0.90, 0.14) | 11.60 | 0.53 |
| (−0.70, −0.23, −0.67) | 9.30 | 0.66 |

### Effective masses

The mass that counts for conduction averages over every valley and band that the carriers occupy. With one time τ between collisions, σ = ne²τ/m, so the calculated σ/τ and n give the tensor 1/m without any knowledge of τ.

For holes at 300 K, BoltzTraP2 returned these densities and conductivities, with σ/τ in 10¹⁶ S/(m s):

| Fermi level into the band (eV) | Holes per cm³ | xx | xy | xz | yy | yz | zz |
| --- | --- | --- | --- | --- | --- | --- | --- |
| −0.260 | 1.42×10¹⁶ | 0.0098 | −0.0002 | 0.0007 | 0.0018 | −0.0007 | 0.0022 |
| −0.240 | 3.08×10¹⁶ | 0.0212 | −0.0004 | 0.0014 | 0.0040 | −0.0014 | 0.0047 |
| −0.220 | 6.67×10¹⁶ | 0.0459 | −0.0009 | 0.0031 | 0.0086 | −0.0031 | 0.0103 |
| −0.200 | 1.45×10¹⁷ | 0.0994 | −0.0019 | 0.0066 | 0.0186 | −0.0067 | 0.0222 |
| −0.180 | 3.13×10¹⁷ | 0.2154 | −0.0041 | 0.0144 | 0.0403 | −0.0146 | 0.0482 |
| −0.160 | 6.79×10¹⁷ | 0.4667 | −0.0089 | 0.0311 | 0.0873 | −0.0316 | 0.1044 |
| −0.140 | 1.47×10¹⁸ | 1.0104 | −0.0193 | 0.0673 | 0.1888 | −0.0685 | 0.2259 |
| −0.120 | 3.18×10¹⁸ | 2.1841 | −0.0414 | 0.1447 | 0.4079 | −0.1478 | 0.4880 |
| −0.100 | 6.85×10¹⁸ | 4.7063 | −0.0879 | 0.3085 | 0.8777 | −0.3176 | 1.0498 |
| −0.080 | 1.47×10¹⁹ | 10.0724 | −0.1821 | 0.6450 | 1.8725 | −0.6758 | 2.2388 |
| −0.060 | 3.11×10¹⁹ | 21.2560 | −0.3574 | 1.2945 | 3.9262 | −1.4090 | 4.6914 |
| −0.040 | 6.41×10¹⁹ | 43.6268 | −0.6211 | 2.3845 | 7.9561 | −2.8257 | 9.5057 |

Between those rows, the 1.0×10¹⁷ holes per cm³ of a net doping of 10¹⁷ have this σ/τ, in the same unit:

```
    0.068732    -0.001319     0.004594
   -0.001319     0.012853    -0.004663
    0.004594    -0.004663     0.015380
```

Dividing by ne²/mₑ = 0.2818, also in that unit, gives 1/m in 1/mₑ:

```
    0.24391    -0.00468     0.01630
   -0.00468     0.04561    -0.01655
    0.01630    -0.01655     0.05458
```

Its principal masses are 4.1 along [1 0 0], 15 along [0 −1 2] and over 30 along [1 2 1]. The conductivity mass of grains side by side is their harmonic mean, 8.72 mₑ. The Fermi level lies 0.210 eV from the edge, inside the gap, where one parabolic band of free electrons would hold 7.57×10¹⁵ per cm³. The density-of-states mass is therefore (1.00×10¹⁷/7.57×10¹⁵)^(2/3) = 5.59 mₑ.

With four different tenths of the k-points left out of the fit, though never the two at the edges, the conductivity mass is 9.052, 8.709, 8.779 and 8.761. Its largest change, 0.33 mₑ, is taken as the error from the sampling.

For electrons at 300 K, BoltzTraP2 returned these densities and conductivities, with σ/τ in 10¹⁶ S/(m s):

| Fermi level into the band (eV) | Electrons per cm³ | xx | xy | xz | yy | yz | zz |
| --- | --- | --- | --- | --- | --- | --- | --- |
| −0.184 | 1.20×10¹⁶ | 0.0356 | 0.0029 | −0.0092 | 0.0346 | −0.0053 | 0.0392 |
| −0.164 | 2.61×10¹⁶ | 0.0772 | 0.0064 | −0.0199 | 0.0750 | −0.0115 | 0.0849 |
| −0.144 | 5.65×10¹⁶ | 0.1672 | 0.0138 | −0.0430 | 0.1623 | −0.0250 | 0.1839 |
| −0.124 | 1.22×10¹⁷ | 0.3618 | 0.0298 | −0.0932 | 0.3512 | −0.0541 | 0.3980 |
| −0.104 | 2.64×10¹⁷ | 0.7814 | 0.0645 | −0.2013 | 0.7582 | −0.1170 | 0.8597 |
| −0.084 | 5.70×10¹⁷ | 1.6810 | 0.1392 | −0.4336 | 1.6292 | −0.2526 | 1.8490 |
| −0.064 | 1.22×10¹⁸ | 3.5859 | 0.2984 | −0.9273 | 3.4669 | −0.5432 | 3.9424 |
| −0.044 | 2.59×10¹⁸ | 7.5201 | 0.6323 | −1.9545 | 7.2333 | −1.1579 | 8.2590 |
| −0.024 | 5.35×10¹⁸ | 15.2719 | 1.3106 | −4.0082 | 14.5378 | −2.4271 | 16.7358 |
| −0.004 | 1.07×10¹⁹ | 29.3934 | 2.6168 | −7.8488 | 27.4325 | −4.9400 | 32.0674 |
| +0.016 | 2.02×10¹⁹ | 52.4519 | 4.9526 | −14.3832 | 47.2784 | −9.6113 | 56.7253 |
| +0.036 | 3.61×10¹⁹ | 85.7421 | 8.7819 | −24.3365 | 73.0747 | −17.6096 | 91.2277 |
| +0.056 | 6.11×10¹⁹ | 128.6440 | 14.5082 | −37.8652 | 100.8980 | −30.0180 | 132.9840 |
| +0.076 | 9.88×10¹⁹ | 178.8870 | 22.2108 | −54.1581 | 125.1260 | −47.0507 | 176.2590 |

Between those rows, the 1.0×10¹⁷ electrons per cm³ of a net doping of 10¹⁷ have this σ/τ, in the same unit:

```
    0.2959     0.0244    -0.0762
    0.0244     0.2872    -0.0442
   -0.0762    -0.0442     0.3255
```

Dividing by ne²/mₑ = 0.2818, also in that unit, gives 1/m in 1/mₑ:

```
    1.050     0.087    -0.270
    0.087     1.019    -0.157
   -0.270    -0.157     1.155
```

Its principal masses are 0.69 along [−2 0 1], 1.0 along (−0.42, 0.90, 0.14) and 1.2 along (0.71, 0.22, 0.67). The conductivity mass of grains side by side is their harmonic mean, 0.930 mₑ. The Fermi level lies 0.129 eV from the edge, inside the gap, where one parabolic band of free electrons would hold 1.70×10¹⁷ per cm³. The density-of-states mass is therefore (1.00×10¹⁷/1.70×10¹⁷)^(2/3) = 0.703 mₑ.

With four different tenths of the k-points left out of the fit, though never the two at the edges, the conductivity mass is 0.9314, 0.9288, 0.9291 and 0.9153. Its largest change, 0.015 mₑ, is taken as the error from the sampling. BoltzTraP2's four fits and sums, for both carriers, took 9 s on 4 CPUs (AMD EPYC).

Hotter carriers reach further from the edge, where a band is no longer a parabola and other valleys begin:

| Carriers | T (K) | Lightest | Middle | Heaviest | Conductivity mass | Density-of-states mass |
| --- | --- | --- | --- | --- | --- | --- |
| holes | 300 | 4.07 | 15.2 | over 30 | 8.72 | 5.59 |
| holes | 600 | 4.98 | 14.8 | over 30 | 10.1 | 4.68 |
| holes | 900 | 6.12 | 15.3 | over 30 | 11.7 | 4.28 |
| electrons | 300 | 0.690 | 1.05 | 1.22 | 0.930 | 0.703 |
| electrons | 600 | 1.58 | 2.79 | 3.62 | 2.36 | 1.07 |
| electrons | 900 | 2.88 | 5.25 | 7.83 | 4.51 | 1.35 |

### The undoped crystal

A band holds carriers as N = 2(m kT/2πħ²)^(3/2) levels at its edge would, with m the density-of-states mass above. Heat then excites nᵢ = √(N_c N_v) exp(−E_g/2kT) of each kind. The gap is 1.699 + 0.925 = 2.624 eV, with the correction from the dielectric-dependent hybrid of r²SCAN, and is kept at its value for atoms at rest. Hybrids differ in how much exact exchange they mix in, and so in the gap. In the calculation of this polymorph's optics, HSE06 widens it by 2.284 − 1.683 = 0.601 eV. That would multiply nᵢ at 300 K by exp((0.925 − 0.601) eV/2kT), which is about 530, and shows how uncertain nᵢ is.

| T (K) | N_c (per cm³) | N_v (per cm³) | E_g/2kT | nᵢ (per cm³) | Fermi level above the valence top (eV) |
| --- | --- | --- | --- | --- | --- |
| 300 | 1.48×10¹⁹ | 3.31×10²⁰ | 50.75 | 0.00639 | 1.352 |
| 600 | 7.82×10¹⁹ | 7.18×10²⁰ | 25.37 | 2.26×10⁹ | 1.369 |
| 900 | 2.04×10²⁰ | 1.15×10²¹ | 16.92 | 2.18×10¹³ | 1.379 |

### The Hall effect

With one kind of carrier alone, a Hall measurement gives n/r in place of the carriers' density n. With one time between collisions, the factor r is 1 for a single parabolic band, and departs from it where bands are warped or where light and heavy carriers conduct together. The sums were taken on a mesh of 105×35×33. For each carrier, S is the sum of v²(−∂f/∂E) along an axis, in 1/mₑ, and A is that of the slopes times the band's curvature in the plane of two axes, in 1/mₑ². For a field along axis 3, r₃ = A₁₂/(S₁S₂), and likewise for the others. None is given where the carriers would have to move along an axis with a mass over 3, since they would hop. A time that changes with energy would raise r. The fit and these sums took 8 s on 16 CPUs (AMD EPYC).

For electrons, axes 1, 2 and 3 lie along [−2 0 1], (−0.42, 0.90, 0.14) and (−0.70, −0.22, −0.67).

| T (K) | Per cm³ | S₁ | S₂ | S₃ | A₂₃ | A₁₃ | A₁₂ | r₁ | r₂ | r₃ |
| --- | --- | --- | --- | --- | --- | --- | --- | --- | --- | --- |
| 300 | 10¹⁷ | 1.451 | 0.9544 | 0.8200 | 1.034 | 1.422 | 1.693 | 1.32 | 1.20 | 1.22 |
| 300 | 10¹⁹ | 1.367 | 0.8570 | 0.7498 | 0.8802 | 1.251 | 1.468 | 1.37 | 1.22 | 1.25 |
| 300 | 10²⁰ | 0.8952 | 0.4039 | 0.4157 | 0.2912 | 0.5158 | 0.5295 | 1.78 | 1.39 | 1.46 |
| 600 | 10¹⁷ | 0.6331 | 0.3223 | 0.3136 | 0.2659 | 0.4118 | 0.4574 | 2.67 | 2.08 | 2.24 |
| 600 | 10¹⁹ | 0.6141 | 0.3078 | 0.3019 | 0.2484 | 0.3886 | 0.4292 | 2.72 | 2.10 | 2.27 |
| 600 | 10²⁰ | 0.4826 | 0.2160 | 0.2257 | 0.1454 | 0.2455 | 0.2587 | 3.11 | 2.26 | 2.48 |
| 900 | 10¹⁷ | 0.3456 | 0.1588 | 0.1604 | 0.1032 | 0.1665 | 0.1812 | 4.22 | 3.01 | 3.30 |
| 900 | 10¹⁹ | 0.3402 | 0.1554 | 0.1574 | 0.09966 | 0.1614 | 0.1753 | 4.25 | 3.02 | 3.31 |
| 900 | 10²⁰ | 0.2980 | 0.1305 | 0.1346 | 0.07429 | 0.1237 | 0.1324 | 4.46 | 3.09 | 3.40 |

### Limits

A mass's error bar is its largest change when a tenth of the k-points is left out of the fit. That covers the sampling alone, and not the functional or the model. Two of the holes' bands meet within 0.1 eV of the edge. The series rounds such a crossing, which can move the mass by more than its error bar. Spin–orbit coupling is left out of F1-6, though heavy elements make up much of a band edge in the run that relaxed the cell, so that side's mass is uncertain. No Boltzmann mobility is given for holes. The holes' conductivity mass is over 3 electron masses, so they would go only about an atomic spacing between collisions, and band transport doesn't describe them. No Boltzmann mobility is given for electrons. It would need the static permittivity and the elastic constants of this cell from DFT. Whether the crystal can be doped is a question for its defects.

## Thermoelectric transport in Si3Sn2Se9O (F1-6)

The bands are VASP's, in r²SCAN, with a Hubbard U where the polymorph has one.

The values are those of state F1-6, which stands for the polymorph. The bands, and any rates of scattering, are those of the calculation of the carriers.

### From the bands alone

The Seebeck coefficient S is the mean entropy that a carrier takes with it, over its charge. It depends on how the time between collisions changes with energy, and not on its size, so with few carriers, all of one kind, the bands nearly settle it. Rigid bands are filled to each doping. Two simple models show how much it hangs on the scattering: one time for all carriers, and a rate in proportion to the density of states, as sound waves give. σ/τ is the conductivity for each second of that one time. A mean S is tr(σS)/tr σ, in which each direction counts by its conductivity, so off-diagonal terms can put it outside the three entries shown. The second model's rate can turn the sign of S, which is that model's doing and no prediction. Where heat excites about as many carriers as the doping gives, electrons and holes cancel in S, which then hangs on the gap and on the ratio of their times.

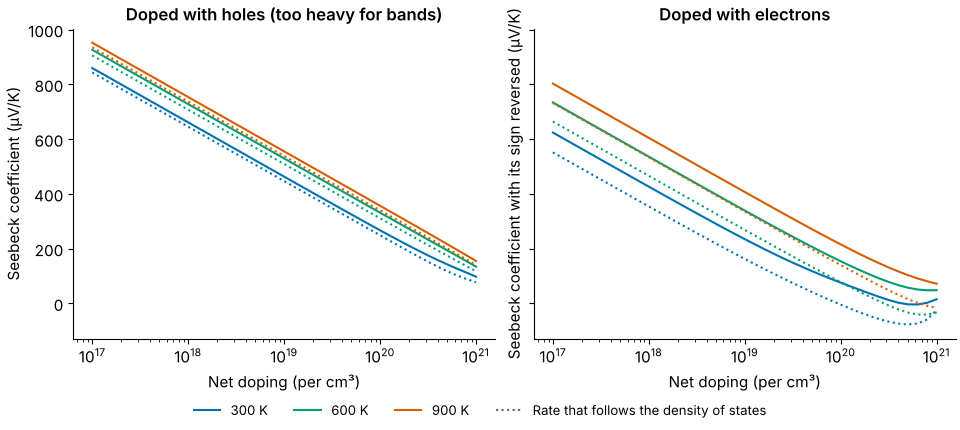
The Seebeck coefficient of Si3Sn2Se9O (F1-6) from its bands alone, for grains side by side. Solid lines give every carrier the same time between collisions, and dotted ones a rate of scattering in proportion to the density of states. Where the carriers are too heavy for bands, the values are only formal.

With holes, which are too heavy for band transport, so that these are formal values, BoltzTraP2's sums give the following, with S in μV/K:

| T (K) | Net doping per cm³ | Fermi level into the band (eV) | S xx | S yy | S zz | Mean S | Mean S in the second model | σ/τ (S/(m s)) |
| --- | --- | --- | --- | --- | --- | --- | --- | --- |
| 300 | 10¹⁷ | −0.210 | +865 | +839 | +880 | +860 | +844 | 3.23×10¹⁴ |
| 300 | 3×10¹⁷ | −0.181 | +771 | +744 | +785 | +765 | +749 | 9.70×10¹⁴ |
| 300 | 10¹⁸ | −0.150 | +667 | +640 | +682 | +661 | +645 | 3.23×10¹⁵ |
| 300 | 3×10¹⁸ | −0.122 | +572 | +545 | +587 | +567 | +551 | 9.69×10¹⁵ |
| 300 | 10¹⁹ | −0.090 | +468 | +442 | +484 | +463 | +447 | 3.22×10¹⁶ |
| 300 | 3×10¹⁹ | −0.061 | +373 | +347 | +392 | +369 | +352 | 9.62×10¹⁶ |
| 300 | 10²⁰ | −0.027 | +269 | +245 | +297 | +267 | +249 | 3.15×10¹⁷ |
| 300 | 3×10²⁰ | +0.010 | +174 | +155 | +227 | +179 | +157 | 9.06×10¹⁷ |
| 300 | 10²¹ | +0.071 | +80 | +81 | +154 | +98 | +77 | 2.87×10¹⁸ |
| 600 | 10¹⁷ | −0.459 | +913 | +921 | +971 | +926 | +906 | 2.80×10¹⁴ |
| 600 | 3×10¹⁷ | −0.402 | +818 | +827 | +877 | +832 | +811 | 8.39×10¹⁴ |
| 600 | 10¹⁸ | −0.340 | +715 | +723 | +773 | +728 | +708 | 2.80×10¹⁵ |
| 600 | 3×10¹⁸ | −0.283 | +620 | +628 | +678 | +633 | +613 | 8.39×10¹⁵ |
| 600 | 10¹⁹ | −0.221 | +516 | +525 | +575 | +530 | +509 | 2.79×10¹⁶ |
| 600 | 3×10¹⁹ | −0.163 | +421 | +430 | +480 | +435 | +415 | 8.36×10¹⁶ |
| 600 | 10²⁰ | −0.099 | +317 | +328 | +377 | +332 | +311 | 2.77×10¹⁷ |
| 600 | 3×10²⁰ | −0.035 | +222 | +237 | +282 | +238 | +218 | 8.15×10¹⁷ |
| 600 | 10²¹ | +0.052 | +117 | +146 | +172 | +134 | +118 | 2.55×10¹⁸ |
| 900 | 10¹⁷ | −0.725 | +937 | +965 | +986 | +952 | +936 | 2.40×10¹⁴ |
| 900 | 3×10¹⁷ | −0.640 | +842 | +871 | +891 | +858 | +841 | 7.20×10¹⁴ |
| 900 | 10¹⁸ | −0.547 | +738 | +767 | +788 | +754 | +737 | 2.40×10¹⁵ |
| 900 | 3×10¹⁸ | −0.461 | +644 | +672 | +693 | +659 | +643 | 7.20×10¹⁵ |
| 900 | 10¹⁹ | −0.368 | +540 | +568 | +589 | +555 | +539 | 2.40×10¹⁶ |
| 900 | 3×10¹⁹ | −0.282 | +445 | +474 | +494 | +461 | +444 | 7.18×10¹⁶ |
| 900 | 10²⁰ | −0.187 | +341 | +371 | +390 | +357 | +340 | 2.38×10¹⁷ |
| 900 | 3×10²⁰ | −0.095 | +245 | +278 | +294 | +262 | +245 | 6.99×10¹⁷ |
| 900 | 10²¹ | +0.020 | +138 | +178 | +183 | +155 | +141 | 2.16×10¹⁸ |

With four different tenths of the k-points left out of the fit, the mean S at 300 K and 10¹⁹ holes per cm³ is +462.4, +461.6, +463.7 and +462.9.

With electrons, BoltzTraP2's sums give the following, with S in μV/K:

| T (K) | Net doping per cm³ | Fermi level into the band (eV) | S xx | S yy | S zz | Mean S | Mean S in the second model | σ/τ (S/(m s)) |
| --- | --- | --- | --- | --- | --- | --- | --- | --- |
| 300 | 10¹⁷ | −0.129 | −635 | −606 | −623 | −624 | −552 | 3.03×10¹⁵ |
| 300 | 3×10¹⁷ | −0.101 | −541 | −512 | −529 | −530 | −457 | 9.07×10¹⁵ |
| 300 | 10¹⁸ | −0.069 | −438 | −408 | −425 | −427 | −354 | 3.01×10¹⁶ |
| 300 | 3×10¹⁸ | −0.040 | −345 | −315 | −332 | −334 | −261 | 8.86×10¹⁶ |
| 300 | 10¹⁹ | −0.006 | −247 | −215 | −233 | −235 | −163 | 2.79×10¹⁷ |
| 300 | 3×10¹⁹ | +0.030 | −167 | −129 | −148 | −153 | −79 | 7.21×10¹⁷ |
| 300 | 10²⁰ | +0.077 | −97 | −43 | −64 | −76 | +4 | 1.61×10¹⁸ |
| 300 | 3×10²⁰ | +0.131 | −36 | +20 | +9 | −15 | +65 | 2.29×10¹⁸ |
| 300 | 10²¹ | +0.216 | +46 | −83 | −44 | −15 | +24 | 2.15×10¹⁸ |
| 600 | 10¹⁷ | −0.344 | −745 | −715 | −728 | −734 | −665 | 1.19×10¹⁵ |
| 600 | 3×10¹⁷ | −0.288 | −651 | −620 | −634 | −640 | −570 | 3.57×10¹⁵ |
| 600 | 10¹⁸ | −0.225 | −547 | −516 | −530 | −536 | −466 | 1.19×10¹⁶ |
| 600 | 3×10¹⁸ | −0.168 | −453 | −422 | −436 | −442 | −372 | 3.54×10¹⁶ |
| 600 | 10¹⁹ | −0.105 | −350 | −319 | −333 | −339 | −269 | 1.15×10¹⁷ |
| 600 | 3×10¹⁹ | −0.046 | −258 | −228 | −241 | −248 | −176 | 3.22×10¹⁷ |
| 600 | 10²⁰ | +0.023 | −163 | −135 | −146 | −154 | −78 | 8.68×10¹⁷ |
| 600 | 3×10²⁰ | +0.097 | −82 | −72 | −75 | −81 | +4 | 1.66×10¹⁸ |
| 600 | 10²¹ | +0.205 | −12 | −73 | −65 | −49 | +33 | 2.45×10¹⁸ |
| 900 | 10¹⁷ | −0.591 | −804 | −793 | −799 | −803 | −732 | 6.24×10¹⁴ |
| 900 | 3×10¹⁷ | −0.506 | −710 | −698 | −705 | −709 | −638 | 1.87×10¹⁵ |
| 900 | 10¹⁸ | −0.412 | −606 | −595 | −601 | −605 | −534 | 6.23×10¹⁵ |
| 900 | 3×10¹⁸ | −0.327 | −511 | −500 | −506 | −510 | −439 | 1.86×10¹⁶ |
| 900 | 10¹⁹ | −0.233 | −408 | −397 | −403 | −407 | −336 | 6.13×10¹⁶ |
| 900 | 3×10¹⁹ | −0.147 | −314 | −305 | −310 | −314 | −242 | 1.78×10¹⁷ |
| 900 | 10²⁰ | −0.049 | −214 | −208 | −212 | −216 | −140 | 5.29×10¹⁷ |
| 900 | 3×10²⁰ | +0.049 | −127 | −135 | −134 | −135 | −52 | 1.22×10¹⁸ |
| 900 | 10²¹ | +0.182 | −49 | −89 | −79 | −72 | +16 | 2.31×10¹⁸ |

With four different tenths of the k-points left out of the fit, the mean S at 300 K and 10¹⁹ electrons per cm³ is −234.1, −234.8, −234.6 and −232.7.

### Limits

The error bar on a Seebeck coefficient from the bands alone is its largest change when a tenth of the k-points is left out of the fit. That covers the sampling alone, and not the functional or the model. Two of the holes' bands meet within 0.1 eV of the edge. The series rounds such a crossing, which can move the mass by more than its error bar. Spin–orbit coupling is left out of F1-6, though heavy elements make up much of a band edge in the run that relaxed the cell, so that side's mass is uncertain. No power factor is given for holes. The holes' conductivity mass is over 3 electron masses, so they would go only about an atomic spacing between collisions, and band transport doesn't describe them. No power factor is given for electrons. It would need the static permittivity and the elastic constants of this cell from DFT. The holes are so heavy that they may hop, and the Seebeck coefficient of a band then doesn't apply. The bands are taken as rigid, and as they are at 0 K. Whether the crystal can be doped so far, or survives these temperatures, isn't decided here.
